# Simulated properties of Ra2HoIn2I13, polymorph S2

The nominal charges in Ra2HoIn2I13 are Ra +2, Ho +3, In +3 and I -1. A structure search gave the polymorphs and their orderings their names. PET-MAD and PET-OMat are open learned potentials, and are named wherever they're used. Our DFT code, like VASP, is a plane-wave DFT code. These logs supplement a report on the compound, whose other calculations supply the inputs that aren't derived here.

S2, an ordered state, as partly relaxed in r²SCAN+rVV10 with no U, in fractional coordinates:
P1; a 11.049, b 11.073, c 15.687, α 74.1, β 74.2, γ 66.7
Ra 0.209 0.814 0.063
Ra 0.692 0.283 0.030
Ra 0.246 0.730 0.529
Ra 0.776 0.248 0.563
Ho 0.520 0.505 0.259
Ho 0.466 0.559 0.758
In 0.763 0.812 0.145
In 0.106 0.181 0.823
In 0.774 0.801 0.645
In 0.142 0.146 0.323
I 0.351 0.016 0.416
I 0.797 0.331 0.215
I 0.244 0.716 0.293
I 0.562 0.647 0.066
I 0.473 0.399 0.456
I 0.987 0.625 0.073
I 0.977 0.388 0.915
I 0.587 0.025 0.573
I 0.092 0.235 0.645
I 0.413 0.331 0.212
I 0.633 0.697 0.303
I 0.927 0.901 0.701
I 0.970 0.004 0.918
I 0.349 0.045 0.878
I 0.676 0.283 0.794
I 0.292 0.837 0.716
I 0.608 0.602 0.565
I 0.360 0.512 0.955
I 0.962 0.635 0.534
I 0.008 0.388 0.378
I 0.596 0.999 0.034
I 0.196 0.133 0.145
I 0.290 0.452 0.714
I 0.659 0.672 0.803
I 0.863 0.965 0.201
I 0.966 0.009 0.418
Ra has 8 or 9 I at 3.54–4.01 Å; Ho has 6 I at 2.91–3.17 Å; In has 4 I at 2.72–2.80 Å.
By those neighbours, the Ra polyhedra share corners and edges with one another and form sheets; no two Ho share an anion; no two In share an anion. All the bonds between cations and anions together form a three-dimensional network.

A calculation below may use another cell or other axes, or relax the structure again.

## Magnetism of Ra2HoIn2I13, polymorph S2

These runs look for the magnetic ground state. They fix a Hubbard U, try several fillings of the open shells, and go on to compare spin orders where there are any to compare.

Starting structure, polymorph S2, from a relaxation in r²SCAN+rVV10 that didn't meet its tolerances
atoms  volume (Å³ an atom)
36     46.288

Our DFT code, linear response in r²SCAN+U, polymorph S2, in a first state, with U in = Ho 4.0 eV, cell repeated 1×1×1
Crystal: 36 atoms, lattice volume = 1666.368 Å³
The response gave no U.

Mean energy of the shell's filled levels (eV), polymorph S2, and the U at which r²SCAN+U meets HSE06: U in + (HSE06 − at U in) / (at U in + 1 − at U in)
element  measured from                      HSE06   at U in  at U in + 1  U (eV)
Ho       the mean of the filled I p levels  -4.811  -4.779   -5.368       4.06

Our DFT code, linear response in r²SCAN+U, polymorph S2, in the lowest state of the search below, with U in = Ho 4.06 eV, cell repeated 1×1×1
Crystal: 36 atoms, lattice volume = 1666.368 Å³
Ho (atom 30 and its equivalents): n₀ = 10.0061, χ₀ = -0.0282 eV⁻¹, χ = -0.0276 eV⁻¹, U = 0.807 eV
Ho (atom 31 and its equivalents): n₀ = 10.0063, χ₀ = -0.0282 eV⁻¹, χ = -0.0276 eV⁻¹, U = 0.807 eV

Mean energy of the shell's filled levels (eV), polymorph S2, and the U at which r²SCAN+U meets HSE06: U in + (HSE06 − at U in) / (at U in + 1 − at U in)
element  measured from                      HSE06   at U in  at U in + 1  U (eV)
Ho       the mean of the filled I p levels  -4.811  -4.794   -5.386       4.09

U by element, polymorph S2. The U used comes from the state before the last search, as the mean over that element's sites, and the last column is how far it moves when recalculated in that search's lowest state
element  U used (eV)  from              change (eV)
Ho       4.06         matched to HSE06  0.03

Occupation-matrix control in r²SCAN+U, polymorph S2, Ho with 10 electrons: 63 of 63 starts converged (its two orbital bases give 63 distinct high-spin fillings), and the lowest 10 are listed.

start                                                                          above lowest (eV an ion)  gap (eV)  moments (μB)
↑ z3 xz2 yz2 z(x2-y2) xyz x(x2-3y2) y(3x2-y2), ↓ yz2 x(x2-3y2) y(3x2-y2)       0.0000                    2.54      Ho +4.01,+4.01
↑ z3 xz2 yz2 z(x2-y2) xyz x(x2-3y2) y(3x2-y2), ↓ xz2 z(x2-y2) y(3x2-y2)        0.0004                    2.54      Ho +4.01,+4.01
↑ z3 xz2 yz2 z(x2-y2) xyz x(x2-3y2) y(3x2-y2), ↓ z3 xz2 y(3x2-y2)              0.0004                    2.54      Ho +4.01,+4.01
↑ z3 xz2 yz2 z(x2-y2) xyz x(x2-3y2) y(3x2-y2), ↓ xz2 x(x2-3y2) y(3x2-y2)       0.0024                    2.52      Ho +4.02,+4.02
↑ z3 xz2 yz2 z(x2-y2) xyz x(x2-3y2) y(3x2-y2), ↓ yz2 z(x2-y2) x(x2-3y2)        0.0030                    2.52      Ho +4.02,+4.02
↑ z3 xz2 yz2 z(x2-y2) xyz x(x2-3y2) y(3x2-y2), ↓ z3 yz2 x(x2-3y2)              0.0030                    2.52      Ho +4.02,+4.02
↑ x3 y3 z3 x(y2-z2) y(z2-x2) z(x2-y2) xyz, ↓ x(y2-z2) y(z2-x2) z(x2-y2)        0.0251                    2.45      Ho +4.01,+4.01
↑ z3 xz2 yz2 z(x2-y2) xyz x(x2-3y2) y(3x2-y2), ↓ xz2 yz2 z(x2-y2)              0.0251                    2.45      Ho +4.01,+4.01
↑ z3 xz2 yz2 z(x2-y2) xyz x(x2-3y2) y(3x2-y2), ↓ z(x2-y2) x(x2-3y2) y(3x2-y2)  0.0251                    2.44      Ho +4.01,+4.01
↑ z3 xz2 yz2 z(x2-y2) xyz x(x2-3y2) y(3x2-y2), ↓ xz2 z(x2-y2) xyz              0.0764                    2.35      Ho +4.02,+4.02

The routes to the ground state at that U, polymorph S2. Each is named for its start, which the run is free to leave. The fillings tried have the nominal charge's count of electrons, or one within an electron of it. Where none of them beat the state that the search began with, an element's lowest filling is that state's
route                          E (eV)         gap (eV)  moments (μB)
lowest of all                  -302356.05727  2.536     Ho +4.01,+4.01
each element's lowest filling  -302356.05727  2.536     Ho +4.01,+4.01
Our code's search              -302356.05727  2.536     Ho +4.01,+4.01
U-ramping                      not converged            none

Unlike fillings after relaxation of the cell and atoms in r²SCAN+U+D4, polymorph S2. The spin orders are calculated on filling 1
state      atoms  volume (Å³ an atom)  space group  E (eV)        gap (eV)  moments (μB)
filling 1  36     47.384               Cc           -302359.7692  2.562     Ho +4.02,+4.02
filling 2  36     47.385               Cc           -302359.769   2.561     Ho +4.02,+4.01

The primitive cell to which the supercells and wavevectors below refer, and its spins, polymorph S2
a =  11.1614   0.0328  -0.0038  (Å; length 11.161)
b =   4.4519  10.2353  -0.0106  (Å; length 11.162)
c =   4.3105   2.8464  14.9472  (Å; length 15.815)
element  fractional position   moment (μB)
Ho       0.5218 0.5063 0.2566  +4.01
Ho       0.4674 0.5609 0.7566  +4.01

Collinear spin orders in r²SCAN+U, polymorph S2, with the occupation matrices held (which in tests changed such energies by up to about a third): the lowest 11 of 11, each against parallel spins in its own supercell (rows of the matrix on the primitive cell)
supercell    spins  above parallel (meV a primitive cell)  gap (eV)
110/020/001  uddu   -0.024                                 2.57
100/020/001  uddu   -0.023                                 2.57
100/010/001  ud     -0.022                                 2.57
101/011/002  uudd   -0.012                                 2.57
101/011/002  uuud   -0.012                                 2.56
100/011/002  uudd   -0.012                                 2.57
100/011/002  uddu   -0.012                                 2.57
100/011/002  uuud   -0.011                                 2.56
100/010/002  uuud   -0.011                                 2.56
110/020/001  uudd   -0.002                                 2.57
100/020/001  uudd   -0.001                                 2.57

The order that is called the lowest from here on, polymorph S2
ud in 100/010/001
It lies 0.002 meV a primitive cell above uddu in 110/020/001, and is taken because a near-tie goes to the earlier supercell in a fixed list, and to parallel spins.

Heisenberg fit, E = −Σ J s·s′ over pairs of unit spins within 12.7 Å, polymorph S2: 11 orders, rms energy 0.015 meV, rms miss of an order that is left out 0.000 meV
pair   distance (Å)  pairs a cell  J (meV)  error (meV)
Ho–Ho  7.93–7.94     2             -0.005   0.000
Ho–Ho  11.16–11.16   4             -0.000   0.000
Ho–Ho  11.46–11.46   2             0.000    0.000
Ho–Ho  12.15–12.15   2             0.000    0.000
Ho–Ho  12.21–12.21   2             0.000    0.000

Our DFT code, HSE06, polymorph S2, the lowest order, run in supercell 100/010/001
Crystal: 36 atoms, lattice volume = 1705.838 Å³
Magnetization: 0.0000 μB (308.0000 up, 308.0000 down)
Absolute magnetization: 8.1679 μB (∫|ρ↑−ρ↓|, with the PAW one-centre terms)
E sigma→0 (E₀):  -301989.847432 eV

Our DFT code, HSE06, polymorph S2, a rival (uu in 100/010/001), run in supercell 100/010/001
Crystal: 36 atoms, lattice volume = 1705.838 Å³
Magnetization: 8.0000 μB (312.0000 up, 304.0000 down)
Absolute magnetization: 8.1683 μB (∫|ρ↑−ρ↓|, with the PAW one-centre terms)
E sigma→0 (E₀):  -301989.847388 eV

That rival above the lowest order, polymorph S2. It is the closest among the orders that fit one supercell with the lowest, kept their moments before the hybrid and differ from it in the fitted pairs' alignments. The hybrid's difference is rounded to a hundredth of a meV
functional  meV a primitive cell
r²SCAN+U    0.022
HSE06       0.040
other orders that lie below that rival in r²SCAN+U and weren't run in HSE06: 10, the nearest within 0.000 meV of the lowest

No Monte Carlo for polymorph S2, as the fit doesn't determine the couplings: the orders' rms energy is under a tenth of a meV
range of the orders' energies, a spin, over k_B (K): 0.14

The lowest order after its own relaxation in r²SCAN+U+D4, polymorph S2
state         atoms  volume (Å³ an atom)  space group  E (eV)         gap (eV)  moments (μB)
lowest order  36     47.384               Cc           -302359.76927  2.565     Ho +4.02,-4.02



Our DFT code, the run with spin–orbit coupling, polymorph S2. Fully relativistic potentials give this energy a zero of its own.
r²SCAN+U gives a shell that isn't half full too little orbital moment, in an f shell by several times, so its orbital and total moments here are unreliable
Magnetization: |M| = 7.9001 μB,  M = (-7.9001, +0.0000, +0.0005) μB
E sigma→0 (E₀):  -301608.997189 eV
--- Hubbard shell moments (per corrected site; Tr N in electrons; μ in μ_B) ---
  shell 0 (Ho): Tr N=10.0059  μ_S=(-3.8863, +0.0001, +0.0002)  μ_L=(-1.0676, +0.0014, +0.0028)  μ=(-4.9540, +0.0015, +0.0030)
  shell 1 (Ho): Tr N=10.0059  μ_S=(-3.8864, +0.0001, +0.0001)  μ_L=(-1.0644, +0.0007, +0.0006)  μ=(-4.9508, +0.0007, +0.0007)

Our DFT code, high-frequency dielectric response in HSE06, polymorph S2
The run gave no tensor, so it sets no share of exact exchange, and the final method is HSE06+D4.

On the structure relaxed in HSE06+D4, polymorph S2 (36 atoms, Cc, 44.875 Å³ an atom). The gaps are between the points of a coarse k-mesh, and so are upper limits
method and order          E (eV)         gap (eV)  net moment (μB)  moments (μB)
HSE06+D4, lowest order    -301999.75795  3.122     0.0              Ho +4.00,-4.00
HSE06+D4, parallel spins  -301999.75791  3.117     8.0              Ho +4.00,+4.00

The lowest order's own cell after that relaxation, and its moments over 0.3 μB, polymorph S2
a =  10.9099   0.0004   0.0096  (Å; length 10.910)
b =   4.3224  10.0174   0.0025  (Å; length 10.910)
c =   4.2232   2.7883  14.7857  (Å; length 15.628)
element  fractional position   moment (μB)
Ho       0.5178 0.5028 0.2597  +4.00
Ho       0.4638 0.5568 0.7597  -4.00

### Limits

An order is the lowest only among the collinear ones that were tried, and on the one state of the open shells that they started from. Any temperature is for classical spins with fitted couplings. For an open f shell that isn't half filled, those leave out the shell's large anisotropy, and the temperature is no prediction.

## Charges and bonding of Ra2HoIn2I13 in polymorph S2

It is one ordered structure, in space group P1.

Bader's analysis divides space at the surfaces across which the electron density has no gradient, so that each nucleus has a basin. The basins were found in the density of all electrons, rebuilt from the projector-augmented waves, with the weights of Yu and Trinkle in critic2. The smooth valence density was then added up in them, since a grid can't resolve the cusps at the nuclei.

The cell has 36 atoms, and these vectors in Å, which fix the axes x, y and z and all fractional coordinates: a₁ = (11.0490, 0.0000, 0.0000); a₂ = (4.3771, 10.1706, 0.0000); a₃ = (4.2638, 2.8326, 14.8286). The 4f electrons of Ho are kept in the core, so their levels, moments and transitions are left out. The density is that of r²SCAN+rVV10 in VASP at 600 eV, on a 2×2×1 mesh of k-points, and is tabulated on a grid of 160×160×240 points.

```
       N       E                     dE             d eps       ncg     rms          rms(c)
DAV:   1    -0.108956211714E+04   -0.10896E+04   -0.10346E+01  2616   0.134E+01    0.614E+00
DAV:   2    -0.108951689861E+04    0.45219E-01   -0.80957E-01  2880   0.814E+00    0.444E+00
DAV:   3    -0.108950372861E+04    0.13170E-01   -0.23432E-01  2880   0.318E+00    0.241E+00
DAV:   4    -0.108950769181E+04   -0.39632E-02   -0.65147E-02  2880   0.212E+00    0.100E+00
DAV:   5    -0.108950863942E+04   -0.94761E-03   -0.13836E-02  2880   0.102E+00    0.733E-01
DAV:   6    -0.108950850388E+04    0.13554E-03   -0.37985E-03  2880   0.509E-01    0.394E-01
DAV:   7    -0.108950845987E+04    0.44011E-04   -0.28734E-03  2880   0.334E-01    0.296E-01
DAV:   8    -0.108950850081E+04   -0.40948E-04   -0.91192E-04  2856   0.243E-01    0.918E-02
DAV:   9    -0.108950852948E+04   -0.28664E-04   -0.27787E-04  1816   0.115E-01    0.951E-02
DAV:  10    -0.108950854109E+04   -0.11613E-04   -0.11914E-04  1368   0.743E-02    0.928E-02
DAV:  11    -0.108950854571E+04   -0.46198E-05   -0.60426E-05  1248   0.603E-02
   1 F= -.10895085E+04 E0= -.10895085E+04  d E =-.266098E-12
```

This is critic2's table, with the atoms in order of atomic number. Volumes are in bohr³, each of 0.14818 Å³. The last column has the valence electrons in each basin, and the columns cp, ncp and mult, which label the sites, aren't used. Nor are Pop and Lap, the sums of the whole density and its Laplacian, which the cusps spoil.

```
* Integrated atomic properties
# Integrable properties 1 to 4
# Id   cp   ncp   Name  Z   mult     Volume            Pop             Lap          electrons
  1    1    1      In   49  --   1.42165824E+02  5.14126774E+01 -9.11233596E-01  1.18643557E+01
  2    2    2      In   49  --   1.41175850E+02  4.66311373E+01  1.94104935E-01  1.18542309E+01
  3    3    3      In   49  --   1.42178661E+02  4.86971154E+01 -3.28934125E-01  1.18644158E+01
  4    4    4      In   49  --   1.41219675E+02  4.60737687E+01 -1.62540137E-01  1.18550694E+01
  5    5    5      I    53  --   3.85160794E+02  5.17947816E+01  2.07383477E+00  7.47414063E+00
  6    6    6      I    53  --   3.42466553E+02  5.18886484E+01 -3.51089887E+01  7.66203377E+00
  7    7    7      I    53  --   3.64423592E+02  5.20042150E+01  4.66599259E-01  7.71102146E+00
  8    8    8      I    53  --   3.34993592E+02  5.19837003E+01  5.10205069E+00  7.69869249E+00
  9    9    9      I    53  --   3.72900196E+02  5.20153579E+01 -1.24262424E+01  7.68256603E+00
  10   10   10     I    53  --   3.90528623E+02  5.20733347E+01 -1.80672357E+00  7.43641674E+00
  11   11   11     I    53  --   3.84075482E+02  5.18737852E+01  1.24623503E+00  7.47242268E+00
  12   12   12     I    53  --   3.91087865E+02  5.21941406E+01 -1.27156339E+00  7.43753325E+00
  13   13   13     I    53  --   3.79056056E+02  5.16129414E+01 -9.04194685E+00  7.43795541E+00
  14   14   14     I    53  --   3.79061071E+02  1.14755903E+02  6.12011700E+01  7.66760448E+00
  15   15   15     I    53  --   3.51569403E+02  5.17287132E+01 -2.16613415E+00  7.47927441E+00
  16   16   16     I    53  --   3.81713422E+02  5.17617319E+01 -3.43938592E-01  7.51679433E+00
  17   17   17     I    53  --   3.26882031E+02  5.19173161E+01  5.65159537E-01  7.55016882E+00
  18   18   18     I    53  --   3.81644947E+02  5.38420473E+01  1.77757242E+00  7.46765675E+00
  19   19   19     I    53  --   3.65036052E+02  5.20371962E+01 -7.73391986E+00  7.71192401E+00
  20   20   20     I    53  --   3.41989658E+02  5.22185882E+01 -3.17749438E-02  7.66220508E+00
  21   21   21     I    53  --   3.35163506E+02  5.19049862E+01  6.32619619E+00  7.69965273E+00
  22   22   22     I    53  --   3.71832338E+02  5.25850301E+01 -4.57325504E+00  7.68044998E+00
  23   23   23     I    53  --   3.66984141E+02  5.17920517E+01  1.16402898E+01  7.45414492E+00
  24   24   24     I    53  --   3.82107389E+02  5.37301586E+01  2.47839472E+00  7.46811232E+00
  25   25   25     I    53  --   3.67162129E+02  5.21858311E+01  1.03303935E+01  7.45270733E+00
  26   26   26     I    53  --   3.79598618E+02  5.16942889E+01 -2.35081442E+01  7.43732770E+00
  27   27   27     I    53  --   3.79898695E+02  5.16146558E+01 -8.32239585E-01  7.66776856E+00
  28   28   28     I    53  --   3.51585130E+02  5.16836210E+01 -1.57270908E+00  7.47871640E+00
  29   29   29     I    53  --   3.81264465E+02  5.19253165E+01  1.00710495E+00  7.51823659E+00
  30   30   30     I    53  --   3.27833997E+02  5.16725365E+01 -1.32377616E-01  7.54934675E+00
  31   31   31     Ho   67  --   1.14634688E+02  6.88742315E+01  2.58609573E+00  7.17838696E+00
  32   32   32     Ho   67  --   1.14406664E+02  6.28383452E+01  6.53608253E-01  7.17989955E+00
  33   33   33     Ra   88  --   2.38561902E+02  8.02756015E+01  3.34639790E+00  8.42500639E+00
  34   34   34     Ra   88  --   2.27772165E+02  8.51355030E+01 -5.60692227E+00  8.44034851E+00
  35   35   35     Ra   88  --   2.27862114E+02  9.00488919E+01 -1.37081146E+01  8.43993217E+00
  36   36   36     Ra   88  --   2.39211248E+02  8.92736402E+01  1.02724950E+01  8.42348127E+00
------------------------------------------------------------------------------------------------
  Sum                            1.12452085E+04  2.08575179E+03 -2.33004727E-11  2.92000000E+02
```

critic2 took 23.4 s, reading the grids included, with 16 threads (AMD EPYC).

The basins hold 292.000 of the cell's 292 valence electrons, and fill 1666.37 of its 1666.37 Å³. An atom's charge is the valence count that the calculation gives it, less the electrons N in its basin. Its radius is that of a sphere of the basin's volume.

| Site | Atoms | Fractional position | Valence | N | Charge (e) | Volume (Å³) | Radius (Å) |
| --- | --- | --- | --- | --- | --- | --- | --- |
| Ra1 | 1 | 0.209 0.814 0.063 | 10 | 8.425 | +1.575 | 35.35 | 2.04 |
| Ra2 | 1 | 0.692 0.283 0.030 | 10 | 8.440 | +1.560 | 33.75 | 2.00 |
| Ra3 | 1 | 0.246 0.730 0.529 | 10 | 8.440 | +1.560 | 33.77 | 2.01 |
| Ra4 | 1 | 0.776 0.248 0.563 | 10 | 8.424 | +1.576 | 35.45 | 2.04 |
| Ho1 | 1 | 0.520 0.505 0.259 | 9 | 7.178 | +1.822 | 16.99 | 1.59 |
| Ho2 | 1 | 0.466 0.559 0.758 | 9 | 7.180 | +1.820 | 16.95 | 1.59 |
| In1 | 1 | 0.763 0.812 0.145 | 13 | 11.864 | +1.136 | 21.07 | 1.71 |
| In2 | 1 | 0.106 0.181 0.823 | 13 | 11.854 | +1.146 | 20.92 | 1.71 |
| In3 | 1 | 0.774 0.801 0.645 | 13 | 11.864 | +1.136 | 21.07 | 1.71 |
| In4 | 1 | 0.142 0.146 0.323 | 13 | 11.855 | +1.145 | 20.93 | 1.71 |
| I1 | 1 | 0.351 0.016 0.416 | 7 | 7.474 | -0.474 | 57.07 | 2.39 |
| I2 | 1 | 0.797 0.331 0.215 | 7 | 7.662 | -0.662 | 50.75 | 2.30 |
| I3 | 1 | 0.244 0.716 0.293 | 7 | 7.711 | -0.711 | 54.00 | 2.34 |
| I4 | 1 | 0.562 0.647 0.066 | 7 | 7.699 | -0.699 | 49.64 | 2.28 |
| I5 | 1 | 0.473 0.399 0.456 | 7 | 7.683 | -0.683 | 55.26 | 2.36 |
| I6 | 1 | 0.987 0.625 0.073 | 7 | 7.436 | -0.436 | 57.87 | 2.40 |
| I7 | 1 | 0.977 0.388 0.915 | 7 | 7.472 | -0.472 | 56.91 | 2.39 |
| I8 | 1 | 0.587 0.025 0.573 | 7 | 7.438 | -0.438 | 57.95 | 2.40 |
| I9 | 1 | 0.092 0.235 0.645 | 7 | 7.438 | -0.438 | 56.17 | 2.38 |
| I10 | 1 | 0.413 0.331 0.212 | 7 | 7.668 | -0.668 | 56.17 | 2.38 |
| I11 | 1 | 0.633 0.697 0.303 | 7 | 7.479 | -0.479 | 52.10 | 2.32 |
| I12 | 1 | 0.927 0.901 0.701 | 7 | 7.517 | -0.517 | 56.56 | 2.38 |
| I13 | 1 | 0.970 0.004 0.918 | 7 | 7.550 | -0.550 | 48.44 | 2.26 |
| I14 | 1 | 0.349 0.045 0.878 | 7 | 7.468 | -0.468 | 56.55 | 2.38 |
| I15 | 1 | 0.676 0.283 0.794 | 7 | 7.712 | -0.712 | 54.09 | 2.35 |
| I16 | 1 | 0.292 0.837 0.716 | 7 | 7.662 | -0.662 | 50.68 | 2.30 |
| I17 | 1 | 0.608 0.602 0.565 | 7 | 7.700 | -0.700 | 49.67 | 2.28 |
| I18 | 1 | 0.360 0.512 0.955 | 7 | 7.680 | -0.680 | 55.10 | 2.36 |
| I19 | 1 | 0.962 0.635 0.534 | 7 | 7.454 | -0.454 | 54.38 | 2.35 |
| I20 | 1 | 0.008 0.388 0.378 | 7 | 7.468 | -0.468 | 56.62 | 2.38 |
| I21 | 1 | 0.596 0.999 0.034 | 7 | 7.453 | -0.453 | 54.41 | 2.35 |
| I22 | 1 | 0.196 0.133 0.145 | 7 | 7.437 | -0.437 | 56.25 | 2.38 |
| I23 | 1 | 0.290 0.452 0.714 | 7 | 7.668 | -0.668 | 56.30 | 2.38 |
| I24 | 1 | 0.659 0.672 0.803 | 7 | 7.479 | -0.479 | 52.10 | 2.32 |
| I25 | 1 | 0.863 0.965 0.201 | 7 | 7.518 | -0.518 | 56.50 | 2.38 |
| I26 | 1 | 0.966 0.009 0.418 | 7 | 7.549 | -0.549 | 48.58 | 2.26 |

For an error bar the charges were found again in r²SCAN with lighter settings: 500 eV, a 1×1×1 mesh, a grid of 144×144×192 points and no rVV10.

```
* Integrated atomic properties
# Integrable properties 1 to 4
# Id   cp   ncp   Name  Z   mult     Volume            Pop             Lap          electrons
  1    1    1      In   49  --   1.42311994E+02  4.87333329E+01 -7.81616231E-02  1.18639321E+01
  2    2    2      In   49  --   1.40617401E+02  4.88494067E+01  2.45014209E+00  1.18489590E+01
  3    3    3      In   49  --   1.42309383E+02  4.60273535E+01 -9.19202021E-01  1.18638739E+01
  4    4    4      In   49  --   1.40657955E+02  4.68056274E+01  3.46055730E+00  1.18498934E+01
  5    5    5      I    53  --   3.85242193E+02  5.14970311E+01  2.11564042E+00  7.47623813E+00
  6    6    6      I    53  --   3.42830244E+02  5.13842597E+01 -4.64542275E+00  7.65900580E+00
  7    7    7      I    53  --   3.64269190E+02  5.40055455E+01 -4.87210422E+00  7.71207311E+00
  8    8    8      I    53  --   3.34961741E+02  5.19032815E+01  1.11976867E+01  7.70348446E+00
  9    9    9      I    53  --   3.72219914E+02  5.10531228E+01 -5.47140540E-03  7.68526026E+00
  10   10   10     I    53  --   3.91715044E+02  9.37930789E+01 -3.78142640E+01  7.43886080E+00
  11   11   11     I    53  --   3.84150480E+02  5.18215581E+01  9.63894027E+00  7.47444836E+00
  12   12   12     I    53  --   3.92291497E+02  5.18790676E+01 -1.14914257E+00  7.44010219E+00
  13   13   13     I    53  --   3.78988550E+02  5.66672410E+01 -2.39492543E+00  7.43881274E+00
  14   14   14     I    53  --   3.79347362E+02  5.15466854E+01  1.50194865E+00  7.67003144E+00
  15   15   15     I    53  --   3.51193382E+02  5.14199271E+01  5.24231636E+00  7.48128566E+00
  16   16   16     I    53  --   3.81850415E+02  5.10701927E+01  3.15259137E+00  7.51573813E+00
  17   17   17     I    53  --   3.26310056E+02  5.15560633E+01  8.83501308E-01  7.55153850E+00
  18   18   18     I    53  --   3.81485279E+02  5.08262681E+01  2.40207420E+00  7.46859056E+00
  19   19   19     I    53  --   3.64887725E+02  5.08363601E+01  4.66989401E+00  7.71305675E+00
  20   20   20     I    53  --   3.42336571E+02  5.11230710E+01  9.14584665E-01  7.65927320E+00
  21   21   21     I    53  --   3.35127961E+02  5.06249957E+01 -3.79906971E+00  7.70447060E+00
  22   22   22     I    53  --   3.71112959E+02  5.22267908E+01  5.09968360E-01  7.68303892E+00
  23   23   23     I    53  --   3.68036442E+02  5.04000553E+01 -1.95177148E+00  7.45858964E+00
  24   24   24     I    53  --   3.81942443E+02  5.21627035E+01 -2.99015505E+00  7.46907282E+00
  25   25   25     I    53  --   3.68220677E+02  5.12992383E+01 -2.58214575E+00  7.45709212E+00
  26   26   26     I    53  --   3.79544121E+02  5.29534414E+01 -1.06387518E+00  7.43811802E+00
  27   27   27     I    53  --   3.80168253E+02  5.78581277E+01 -1.45207174E+00  7.67009702E+00
  28   28   28     I    53  --   3.51230358E+02  5.34690156E+01  2.93940590E+00  7.48081443E+00
  29   29   29     I    53  --   3.81391857E+02  5.13207674E+01  6.44574276E+00  7.51722314E+00
  30   30   30     I    53  --   3.27268333E+02  5.26201343E+01  3.73434544E-01  7.55085763E+00
  31   31   31     Ho   67  --   1.14587451E+02  6.07387384E+01  2.81767879E-01  7.17892816E+00
  32   32   32     Ho   67  --   1.14382759E+02  6.02689916E+01 -1.84604103E-01  7.18044004E+00
  33   33   33     Ra   88  --   2.38483412E+02  8.32863150E+01  5.91204635E+00  8.41966377E+00
  34   34   34     Ra   88  --   2.27252117E+02  7.93156808E+01  1.73033649E+00  8.42978046E+00
  35   35   35     Ra   88  --   2.27348913E+02  7.97070476E+01  6.15635405E+00  8.42931746E+00
  36   36   36     Ra   88  --   2.39134106E+02  8.09580025E+01 -6.07654666E+00  8.41803769E+00
------------------------------------------------------------------------------------------------
  Sum                            1.12452085E+04  2.03200852E+03  2.99982261E-11  2.92000000E+02
```

critic2 took 17.0 s, reading the grids included, with 16 threads (AMD EPYC).

Then they were found with those settings in the hybrid HSE06.

```
       N       E                     dE             d eps       ncg     rms          rms(c)
DAV:   1    -0.124805439592E+03   -0.12481E+03   -0.52720E+00   672   0.143E+01    0.292E+00
DAV:   2    -0.124859526530E+03   -0.54087E-01   -0.41814E-01   704   0.217E+00    0.212E+00
DAV:   3    -0.124858650902E+03    0.87563E-03   -0.42474E-02   704   0.126E+00    0.160E+00
DAV:   4    -0.124856536842E+03    0.21141E-02   -0.87434E-03   464   0.565E-01    0.122E+00
DAV:   5    -0.124855268577E+03    0.12683E-02   -0.34533E-03   432   0.475E-01    0.912E-01
DAV:   6    -0.124854536090E+03    0.73249E-03   -0.90193E-04   272   0.454E-01    0.687E-01
DAV:   7    -0.124854445510E+03    0.90580E-04   -0.40000E-03   368   0.381E-01    0.516E-01
DAV:   8    -0.124854349069E+03    0.96441E-04   -0.55854E-04   272   0.332E-01    0.394E-01
DAV:   9    -0.124854290939E+03    0.58129E-04   -0.53858E-04   272   0.300E-01    0.297E-01
DAV:  10    -0.124854275805E+03    0.15134E-04   -0.50738E-04   272   0.335E-01    0.225E-01
DAV:  11    -0.124854287634E+03   -0.11829E-04   -0.49166E-04   272   0.304E-01    0.174E-01
DAV:  12    -0.124854313678E+03   -0.26045E-04   -0.46102E-04   272   0.324E-01    0.132E-01
DAV:  13    -0.124854346491E+03   -0.32813E-04   -0.42767E-04   224   0.290E-01    0.104E-01
DAV:  14    -0.124854381362E+03   -0.34871E-04   -0.39027E-04   224   0.304E-01
   1 F= -.12485438E+03 E0= -.12485438E+03  d E =-.543293E-25
```

```
* Integrated atomic properties
# Integrable properties 1 to 4
# Id   cp   ncp   Name  Z   mult     Volume            Pop             Lap          electrons
  1    1    1      In   49  --   1.42040335E+02  4.87225097E+01 -8.86608447E-02  1.18533604E+01
  2    2    2      In   49  --   1.40402128E+02  4.88393920E+01  2.52065799E+00  1.18394582E+01
  3    3    3      In   49  --   1.42043005E+02  4.60166026E+01 -8.52599855E-01  1.18533875E+01
  4    4    4      In   49  --   1.40448748E+02  4.67957388E+01  3.48742287E+00  1.18404505E+01
  5    5    5      I    53  --   3.85324690E+02  5.14981965E+01  2.16667591E+00  7.47787447E+00
  6    6    6      I    53  --   3.42784381E+02  5.13861886E+01 -4.53735657E+00  7.66067680E+00
  7    7    7      I    53  --   3.64180089E+02  5.40044429E+01 -4.78669686E+00  7.71101570E+00
  8    8    8      I    53  --   3.34766120E+02  5.19031929E+01  1.04954089E+01  7.70299774E+00
  9    9    9      I    53  --   3.72242394E+02  5.10546087E+01 -1.30173247E-01  7.68647982E+00
  10   10   10     I    53  --   3.91929668E+02  9.37955487E+01 -3.59995312E+01  7.44175097E+00
  11   11   11     I    53  --   3.84233909E+02  5.18226596E+01  9.24197419E+00  7.47606083E+00
  12   12   12     I    53  --   3.92507820E+02  5.18814579E+01 -9.68671058E-01  7.44295868E+00
  13   13   13     I    53  --   3.79232915E+02  5.66695021E+01 -2.64345155E+00  7.44163171E+00
  14   14   14     I    53  --   3.79268447E+02  5.15471922E+01  1.44952995E+00  7.67089787E+00
  15   15   15     I    53  --   3.51153931E+02  5.14211091E+01  5.09923506E+00  7.48307986E+00
  16   16   16     I    53  --   3.82144814E+02  5.10716339E+01  2.92474615E+00  7.51744375E+00
  17   17   17     I    53  --   3.26214703E+02  5.15565294E+01  8.77493483E-01  7.55195363E+00
  18   18   18     I    53  --   3.81770072E+02  5.08290895E+01  2.63176660E+00  7.47179239E+00
  19   19   19     I    53  --   3.64810029E+02  5.08352733E+01  4.49216598E+00  7.71204610E+00
  20   20   20     I    53  --   3.42292799E+02  5.11251276E+01  8.58730738E-01  7.66098135E+00
  21   21   21     I    53  --   3.34937510E+02  5.06249440E+01 -3.51508544E+00  7.70401835E+00
  22   22   22     I    53  --   3.71147342E+02  5.22284919E+01  2.12916515E-01  7.68445267E+00
  23   23   23     I    53  --   3.68119548E+02  5.04019942E+01 -1.78110673E+00  7.46072716E+00
  24   24   24     I    53  --   3.82236235E+02  5.21655625E+01 -2.80520347E+00  7.47234880E+00
  25   25   25     I    53  --   3.68299556E+02  5.13012801E+01 -2.28921017E+00  7.45925268E+00
  26   26   26     I    53  --   3.79783000E+02  5.29557409E+01 -1.13054274E+00  7.44092150E+00
  27   27   27     I    53  --   3.80098467E+02  5.78587560E+01 -1.05186266E+00  7.67105680E+00
  28   28   28     I    53  --   3.51188371E+02  5.34701908E+01  2.76549182E+00  7.48257922E+00
  29   29   29     I    53  --   3.81694466E+02  5.13219945E+01  5.85819332E+00  7.51886280E+00
  30   30   30     I    53  --   3.27171972E+02  5.26205593E+01  4.43148042E-01  7.55124577E+00
  31   31   31     Ho   67  --   1.15075846E+02  6.07357246E+01  2.35093294E-01  7.17512348E+00
  32   32   32     Ho   67  --   1.14874580E+02  6.02658873E+01 -2.30908592E-01  7.17674695E+00
  33   33   33     Ra   88  --   2.38161645E+02  8.32898073E+01  6.10498906E+00  8.42210022E+00
  34   34   34     Ra   88  --   2.26862899E+02  7.93193919E+01  1.18826554E+00  8.43214229E+00
  35   35   35     Ra   88  --   2.26959927E+02  7.97107415E+01  5.71471736E+00  8.43168615E+00
  36   36   36     Ra   88  --   2.38806175E+02  8.09614401E+01 -5.95756171E+00  8.42043726E+00
------------------------------------------------------------------------------------------------
  Sum                            1.12452085E+04  2.03200850E+03  1.14885879E-11  2.92000000E+02
```

The error bar is the root of the sum of the squares of the two changes in each element's mean. It covers the settings and the choice between these two functionals, and not the choice of how to divide space.

| Element | First run (e) | Lighter settings (e) | HSE06 (e) | ± |
| --- | --- | --- | --- | --- |
| Ra | +1.568 | +1.576 | +1.573 | 0.008 |
| Ho | +1.821 | +1.820 | +1.824 | 0.004 |
| In | +1.140 | +1.143 | +1.153 | 0.010 |
| I | -0.557 | -0.558 | -0.560 | 0.002 |

Hirshfeld's rule divides space otherwise. It shares the density at each point among the atoms in proportion to their free, neutral densities, and usually gives smaller charges. Here it was applied to the smooth valence density of the first run.

```
* Integrated atomic properties
# Integrable properties 1 to 4
# Id   cp   ncp   Name  Z   mult     Volume            Pop             Lap          electrons
  1    1    1      In   49  --   2.44996518E+02  5.22519462E+01  7.17217168E-01  1.26688171E+01
  2    2    2      In   49  --   2.30993344E+02  4.74760793E+01  7.54390400E-01  1.26648978E+01
  3    3    3      In   49  --   2.45010367E+02  4.95367687E+01  7.26425643E-01  1.26692330E+01
  4    4    4      In   49  --   2.31123336E+02  4.69190154E+01  7.53029761E-01  1.26660475E+01
  5    5    5      I    53  --   3.36579715E+02  5.14246196E+01 -4.78206444E-01  7.11819811E+00
  6    6    6      I    53  --   2.89659332E+02  5.14208648E+01 -6.88807268E-01  7.20768940E+00
  7    7    7      I    53  --   2.95499144E+02  5.14553180E+01 -8.85702785E-01  7.17985686E+00
  8    8    8      I    53  --   2.77309532E+02  5.14400909E+01 -8.58551572E-01  7.17223627E+00
  9    9    9      I    53  --   3.03907968E+02  5.14832805E+01 -8.36649049E-01  7.16630931E+00
  10   10   10     I    53  --   3.39762751E+02  5.17220339E+01 -4.30520789E-01  7.09877706E+00
  11   11   11     I    53  --   3.35816130E+02  5.15033595E+01 -4.76854722E-01  7.11630639E+00
  12   12   12     I    53  --   3.40013293E+02  5.18431036E+01 -4.31581057E-01  7.10011399E+00
  13   13   13     I    53  --   3.29537463E+02  5.12767752E+01 -4.23748250E-01  7.11405919E+00
  14   14   14     I    53  --   3.15249760E+02  1.14266853E+02 -6.62669721E-01  7.19276655E+00
  15   15   15     I    53  --   3.05702799E+02  5.13166239E+01 -5.12638932E-01  7.08142393E+00
  16   16   16     I    53  --   3.20846520E+02  5.13314856E+01 -6.01606726E-01  7.10225423E+00
  17   17   17     I    53  --   2.80211697E+02  5.14543733E+01 -6.81369928E-01  7.10558344E+00
  18   18   18     I    53  --   3.32671790E+02  5.34771767E+01 -4.65554933E-01  7.11611949E+00
  19   19   19     I    53  --   2.95875071E+02  5.14890024E+01 -8.86229878E-01  7.18131262E+00
  20   20   20     I    53  --   2.89557620E+02  5.17527424E+01 -6.87686774E-01  7.20962416E+00
  21   21   21     I    53  --   2.77279979E+02  5.13596804E+01 -8.62355558E-01  7.17150809E+00
  22   22   22     I    53  --   3.03519281E+02  5.20569685E+01 -8.28971521E-01  7.16788492E+00
  23   23   23     I    53  --   3.18924010E+02  5.14257851E+01 -4.77034589E-01  7.10239595E+00
  24   24   24     I    53  --   3.33029212E+02  5.33653805E+01 -4.64333036E-01  7.11657841E+00
  25   25   25     I    53  --   3.19071241E+02  5.18210688E+01 -4.71670464E-01  7.10229672E+00
  26   26   26     I    53  --   3.30022876E+02  5.13602611E+01 -4.18521308E-01  7.11532420E+00
  27   27   27     I    53  --   3.16132256E+02  5.11267804E+01 -7.34966347E-01  7.19386871E+00
  28   28   28     I    53  --   3.05837424E+02  5.12727537E+01 -5.14546533E-01  7.08203025E+00
  29   29   29     I    53  --   3.20369985E+02  5.14922827E+01 -6.04901517E-01  7.10116919E+00
  30   30   30     I    53  --   2.80876658E+02  5.12096183E+01 -6.81926557E-01  7.10484589E+00
  31   31   31     Ho   67  --   2.56138409E+02  7.03120979E+01  1.75493080E+00  8.58217829E+00
  32   32   32     Ho   67  --   2.55197032E+02  6.42770184E+01  1.81836284E+00  8.58446729E+00
  33   33   33     Ra   88  --   4.38046513E+02  8.15336981E+01  2.36159888E+00  9.63959797E+00
  34   34   34     Ra   88  --   4.05476490E+02  8.64264981E+01  2.40211588E+00  9.68370530E+00
  35   35   35     Ra   88  --   4.05204181E+02  9.13399383E+01  2.42256258E+00  9.68340907E+00
  36   36   36     Ra   88  --   4.39758840E+02  9.05304460E+01  2.35697231E+00  9.63711372E+00
------------------------------------------------------------------------------------------------
  Sum                            1.12452085E+04  2.08575179E+03  8.02734812E-09  2.92000000E+02
```

critic2 took 37.7 s, reading the grids included, with 16 threads (AMD EPYC).

| Element | Valence | Mean N | Hirshfeld charge (e) | Bader charge (e) |
| --- | --- | --- | --- | --- |
| Ra | 10 | 9.661 | +0.339 | +1.568 |
| Ho | 9 | 8.583 | +0.417 | +1.821 |
| In | 13 | 12.667 | +0.333 | +1.140 |
| I | 7 | 7.135 | -0.135 | -0.557 |

The nominal charges are oxidation states that were assumed with the composition, and not calculated, so they need not be this structure's. Against them the mean Bader charges are Ra +1.57 for +2 (78%), Ho +1.82 for +3 (61%), In +1.14 for +3 (38%) and I -0.56 for -1 (56%).

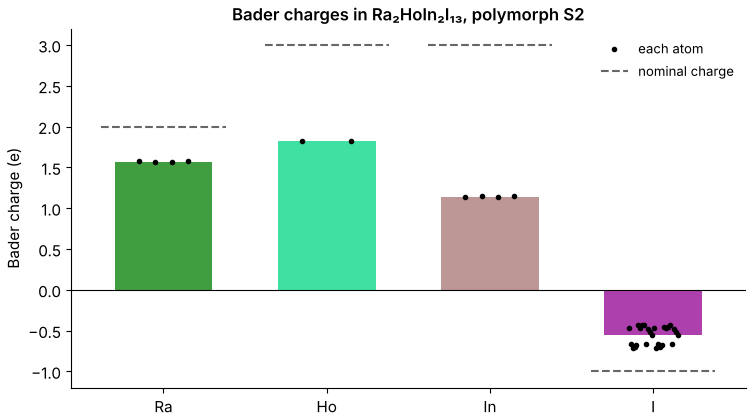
The Bader charge of each atom (dots) and each element's mean (bars), with the assumed nominal charges (dashed).

Neighbours are pairs with no third atom in the sphere that they span, and within 1.2 times either atom's nearest distance, with each distance scaled by the two covalent radii. A contact with under a fifth of the density of the densest one between the same elements is left out, as is one whose line dips twice. Along each pair's straight line the density of all electrons was interpolated, and its least value found. That lies close to the bond critical point of an unbent bond. It is low where closed shells touch, and higher where electrons are shared. Its place divides the distance into two radii.

| Pair | Distance (Å) | In the cell | Least density (e/Å³) | First radius (Å) | Second radius (Å) |
| --- | --- | --- | --- | --- | --- |
| In1–I6 | 2.719 | 1 | 0.415 | 1.25 | 1.47 |
| In3–I8 | 2.719 | 1 | 0.415 | 1.25 | 1.47 |
| In2–I9 | 2.721 | 1 | 0.412 | 1.25 | 1.47 |
| In4–I22 | 2.721 | 1 | 0.413 | 1.25 | 1.47 |
| In1–I21 | 2.732 | 1 | 0.405 | 1.26 | 1.48 |
| In3–I19 | 2.732 | 1 | 0.404 | 1.26 | 1.48 |
| In2–I7 | 2.747 | 1 | 0.394 | 1.26 | 1.48 |
| In4–I1 | 2.749 | 1 | 0.392 | 1.26 | 1.48 |
| In2–I14 | 2.752 | 1 | 0.391 | 1.27 | 1.49 |
| In4–I20 | 2.752 | 1 | 0.391 | 1.27 | 1.49 |
| In1–I11 | 2.762 | 1 | 0.381 | 1.24 | 1.52 |
| In3–I24 | 2.764 | 1 | 0.380 | 1.24 | 1.52 |
| In3–I12 | 2.768 | 1 | 0.379 | 1.25 | 1.52 |
| In1–I25 | 2.770 | 1 | 0.378 | 1.25 | 1.52 |
| In4–I26 | 2.797 | 1 | 0.357 | 1.26 | 1.54 |
| In2–I13 | 2.800 | 1 | 0.355 | 1.26 | 1.54 |
| Ho1–I2 | 2.914 | 1 | 0.316 | 1.34 | 1.57 |
| Ho2–I16 | 2.916 | 1 | 0.315 | 1.34 | 1.57 |
| Ho2–I23 | 2.939 | 1 | 0.300 | 1.35 | 1.59 |
| Ho1–I10 | 2.942 | 1 | 0.299 | 1.35 | 1.59 |
| Ho2–I18 | 2.965 | 1 | 0.284 | 1.36 | 1.60 |
| Ho1–I5 | 2.976 | 1 | 0.279 | 1.37 | 1.61 |
| Ho2–I17 | 3.011 | 1 | 0.261 | 1.39 | 1.63 |
| Ho1–I4 | 3.013 | 1 | 0.260 | 1.39 | 1.63 |
| Ho1–I3 | 3.035 | 1 | 0.251 | 1.40 | 1.64 |
| Ho2–I15 | 3.037 | 1 | 0.250 | 1.40 | 1.64 |
| Ho1–I11 | 3.167 | 1 | 0.190 | 1.43 | 1.74 |
| Ho2–I24 | 3.169 | 1 | 0.189 | 1.43 | 1.74 |
| Ra1–I3 | 3.545 | 1 | 0.121 | 1.70 | 1.84 |
| Ra4–I15 | 3.564 | 1 | 0.117 | 1.71 | 1.85 |
| Ra2–I10 | 3.565 | 1 | 0.121 | 1.71 | 1.85 |
| Ra1–I13 | 3.588 | 1 | 0.116 | 1.72 | 1.87 |
| Ra3–I23 | 3.588 | 1 | 0.116 | 1.72 | 1.87 |
| Ra1–I4 | 3.600 | 1 | 0.113 | 1.73 | 1.87 |
| Ra4–I26 | 3.602 | 1 | 0.113 | 1.73 | 1.87 |
| Ra4–I17 | 3.614 | 1 | 0.110 | 1.73 | 1.88 |
| Ra2–I7 | 3.631 | 1 | 0.108 | 1.74 | 1.89 |
| Ra3–I1 | 3.637 | 1 | 0.107 | 1.75 | 1.89 |
| Ra2–I2 | 3.641 | 1 | 0.106 | 1.75 | 1.89 |
| Ra3–I19 | 3.660 | 1 | 0.102 | 1.76 | 1.90 |
| Ra3–I16 | 3.667 | 1 | 0.102 | 1.76 | 1.91 |
| Ra2–I21 | 3.675 | 1 | 0.099 | 1.76 | 1.91 |
| Ra4–I5 | 3.727 | 1 | 0.088 | 1.79 | 1.94 |
| Ra1–I14 | 3.739 | 1 | 0.090 | 1.76 | 1.98 |
| Ra4–I20 | 3.749 | 1 | 0.088 | 1.76 | 1.99 |
| Ra1–I18 | 3.751 | 1 | 0.085 | 1.80 | 1.95 |
| Ra2–I15 | 3.752 | 1 | 0.082 | 1.80 | 1.95 |
| Ra3–I3 | 3.755 | 1 | 0.081 | 1.80 | 1.95 |
| Ra1–I6 | 3.759 | 1 | 0.086 | 1.77 | 1.99 |
| Ra4–I8 | 3.768 | 1 | 0.084 | 1.77 | 2.00 |
| Ra1–I25 | 3.804 | 1 | 0.078 | 1.83 | 1.98 |
| Ra3–I5 | 3.804 | 1 | 0.077 | 1.83 | 1.98 |
| Ra3–I26 | 3.818 | 1 | 0.075 | 1.83 | 1.99 |
| Ra4–I12 | 3.818 | 1 | 0.076 | 1.83 | 1.99 |
| Ra2–I18 | 3.821 | 1 | 0.074 | 1.83 | 1.99 |
| Ra2–I13 | 3.827 | 1 | 0.074 | 1.84 | 1.99 |
| Ra3–I17 | 3.828 | 1 | 0.074 | 1.84 | 1.99 |
| Ra2–I4 | 3.851 | 1 | 0.071 | 1.85 | 2.00 |
| Ra2–I25 | 3.937 | 1 | 0.060 | 1.85 | 2.09 |
| Ra3–I12 | 3.959 | 1 | 0.057 | 1.86 | 2.10 |
| Ra4–I9 | 3.975 | 1 | 0.054 | 1.91 | 2.07 |
| Ra1–I22 | 4.011 | 1 | 0.051 | 1.93 | 2.09 |
| Ra3–Ho2 | 4.454 | 1 | 0.039 | 2.14 | 2.32 |
| Ra2–Ho1 | 4.463 | 1 | 0.040 | 2.10 | 2.37 |

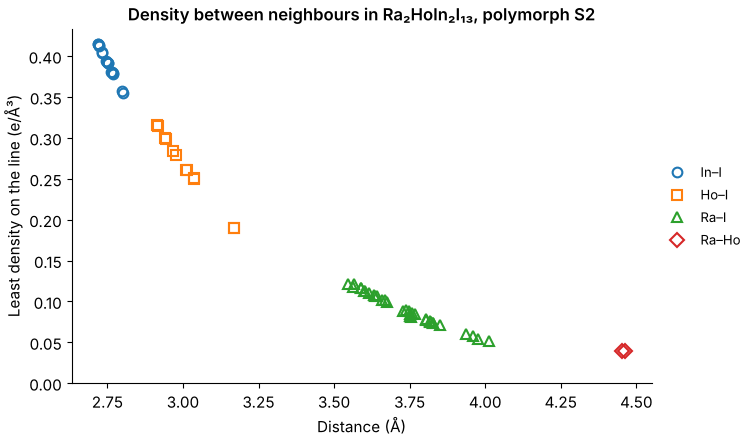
The least electron density on the straight line between each pair of neighbours, against their distance.

This is the density in e/Å³ along the densest contact of each pair of elements, against the share of the way from the first atom to the second.

| Share | In–I, 2.72 Å | Ho–I, 2.91 Å | Ra–I, 3.54 Å | Ra–Ho, 4.46 Å |
| --- | --- | --- | --- | --- |
| 0.15 | 19.9 | 18.7 | 11.2 | 4.05 |
| 0.20 | 9.29 | 6.28 | 3.19 | 1.39 |
| 0.25 | 3.58 | 2.89 | 1.42 | 0.587 |
| 0.30 | 1.44 | 1.34 | 0.729 | 0.238 |
| 0.35 | 0.714 | 0.654 | 0.371 | 0.0998 |
| 0.40 | 0.474 | 0.39 | 0.198 | 0.0529 |
| 0.45 | 0.416 | 0.318 | 0.13 | 0.0405 |
| 0.50 | 0.436 | 0.339 | 0.124 | 0.0403 |
| 0.55 | 0.509 | 0.416 | 0.162 | 0.0447 |
| 0.60 | 0.638 | 0.549 | 0.243 | 0.0518 |
| 0.65 | 0.853 | 0.752 | 0.382 | 0.0661 |
| 0.70 | 1.31 | 1.1 | 0.612 | 0.114 |
| 0.75 | 2.75 | 2.05 | 1.02 | 0.317 |
| 0.80 | 8.24 | 5.88 | 2.31 | 1.12 |
| 0.85 | 24.7 | 20 | 9.13 | 3.88 |

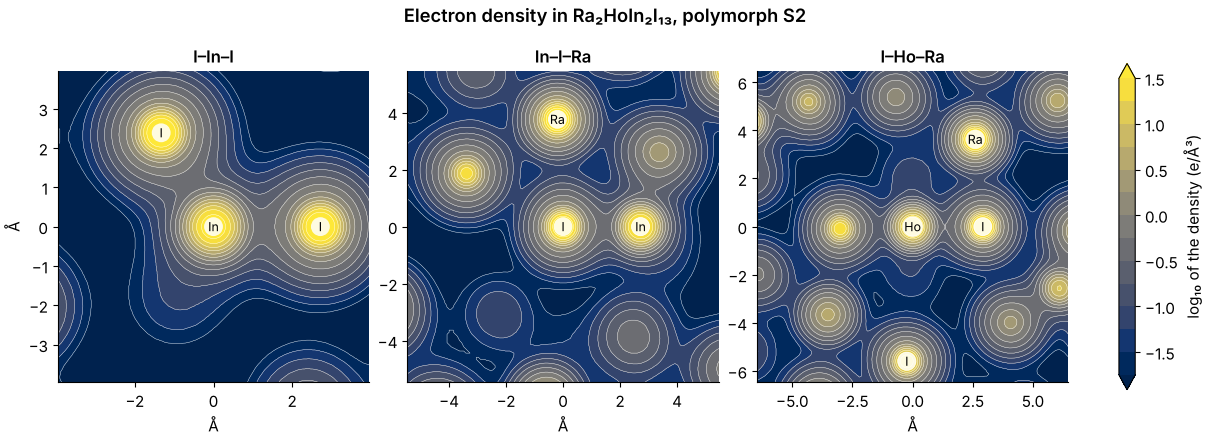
The density of all electrons in planes through I–In–I, In–I–Ra and I–Ho–Ra, with contours a quarter of a decade apart. Atoms within 0.35 Å of a plane are labelled.

The electron localisation function, ELF, is near 1 where electrons pair, 0.5 in a uniform gas, and near 0 between closed shells. It was found from the smooth valence orbitals on a grid of 70×70×96 points, so it is only qualitative near a nucleus, and means nothing inside the cores. These are its values along the same lines.

| Share | In–I | Ho–I | Ra–I | Ra–Ho |
| --- | --- | --- | --- | --- |
| 0.25 | 0.16 | 0.37 | 0.90 | 0.82 |
| 0.30 | 0.23 | 0.38 | 0.84 | 0.57 |
| 0.35 | 0.23 | 0.31 | 0.67 | 0.16 |
| 0.40 | 0.24 | 0.26 | 0.30 | 0.04 |
| 0.45 | 0.39 | 0.33 | 0.11 | 0.03 |
| 0.50 | 0.63 | 0.56 | 0.16 | 0.04 |
| 0.55 | 0.76 | 0.77 | 0.46 | 0.05 |
| 0.60 | 0.81 | 0.85 | 0.75 | 0.05 |
| 0.65 | 0.81 | 0.86 | 0.85 | 0.03 |
| 0.70 | 0.79 | 0.85 | 0.88 | 0.04 |
| 0.75 | 0.74 | 0.82 | 0.88 | 0.15 |

| Pair | Mean ELF where the density is least |
| --- | --- |
| In–I | 0.41 |
| Ho–I | 0.32 |
| Ra–I | 0.09 |
| Ra–Ho | 0.03 |

Its maxima above 0.6 that lie over 0.45 Å from every nucleus mark bonding pairs, lone pairs, or the closed outer shell of an anion or a cation. One this close to a heavy atom can lie inside its core. In a void with almost no density the function is unreliable. Those over 0.5 Å beyond the nearest atom's covalent radius aren't listed. This is the highest beside each site.

| Nearest site | ELF | Fractional position | Distance (Å) | Next nearest | Its distance (Å) |
| --- | --- | --- | --- | --- | --- |
| I11 | 0.92 | 0.714 0.643 0.333 | 1.02 | In1 | 3.08 |
| I24 | 0.92 | 0.600 0.743 0.833 | 0.94 | In3 | 3.12 |
| I22 | 0.92 | 0.286 0.143 0.125 | 0.99 | In4 | 3.08 |
| I21 | 0.92 | 0.629 0.957 0.979 | 1.01 | In1 | 3.08 |
| I9 | 0.92 | 0.186 0.200 0.615 | 0.98 | In2 | 3.11 |
| I19 | 0.92 | 0.929 0.671 0.479 | 0.95 | In3 | 3.07 |
| I8 | 0.92 | 0.600 0.014 0.510 | 0.98 | In3 | 3.10 |
| I14 | 0.92 | 0.371 0.114 0.896 | 1.02 | In2 | 3.18 |
| I20 | 0.92 | 0.071 0.400 0.406 | 0.99 | In4 | 3.15 |
| I7 | 0.92 | 0.971 0.471 0.875 | 0.95 | In2 | 3.20 |
| I6 | 0.92 | 0.971 0.643 0.010 | 1.00 | In1 | 3.06 |
| I1 | 0.92 | 0.429 0.000 0.365 | 1.00 | In4 | 3.10 |
| I25 | 0.92 | 0.814 0.971 0.260 | 0.95 | In1 | 3.13 |
| I12 | 0.92 | 0.914 0.871 0.771 | 1.04 | In3 | 3.22 |
| I13 | 0.92 | 0.943 0.971 0.875 | 1.00 | I12 | 3.10 |
| I26 | 0.92 | 0.929 0.986 0.375 | 1.00 | I25 | 3.10 |
| Ra1 | 0.91 | 0.229 0.800 0.010 | 0.84 | I18 | 3.20 |
| Ra4 | 0.91 | 0.757 0.271 0.510 | 0.86 | I5 | 3.14 |
| Ra3 | 0.91 | 0.329 0.714 0.521 | 0.84 | I17 | 3.04 |
| Ra2 | 0.91 | 0.686 0.357 0.042 | 0.86 | I4 | 3.04 |
| I5 | 0.91 | 0.414 0.343 0.469 | 1.02 | Ho1 | 3.43 |
| I18 | 0.91 | 0.300 0.457 0.969 | 1.01 | I6 | 3.41 |
| I2 | 0.91 | 0.857 0.386 0.188 | 1.01 | I6 | 3.36 |
| I16 | 0.91 | 0.343 0.900 0.688 | 1.00 | I8 | 3.37 |
| I4 | 0.91 | 0.629 0.686 0.062 | 0.97 | In1 | 3.08 |
| I17 | 0.91 | 0.643 0.671 0.562 | 0.98 | In3 | 3.09 |
| I15 | 0.90 | 0.629 0.214 0.823 | 1.03 | Ho2 | 3.50 |
| I3 | 0.90 | 0.171 0.671 0.323 | 1.04 | I19 | 3.52 |
| I10 | 0.90 | 0.329 0.386 0.188 | 1.01 | Ho1 | 3.43 |
| I23 | 0.90 | 0.343 0.371 0.688 | 0.99 | Ho2 | 3.42 |

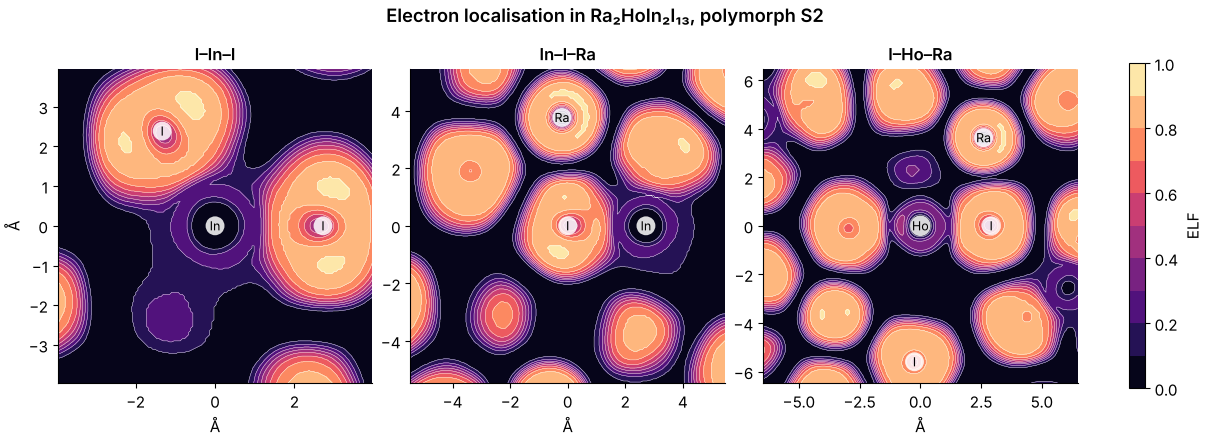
The electron localisation function of the valence electrons in planes through I–In–I, In–I–Ra and I–Ho–Ra. Atoms within 0.35 Å of a plane are labelled, and values inside their cores mean nothing. Any specks or ragged edges where the density is low are numerical noise.

VASP averages an electron's electrostatic energy in the smooth density over a small sphere round each nucleus. Between atoms of one element, a lower energy tends to bind the core electrons more tightly. It isn't a core level, which also feels exchange and correlation, and the true shape of the atom's own shells inside its sphere. So calculated core levels can split by more or less. These are VASP's values in eV, with the atoms in order of atomic number.

```
 average (electrostatic) potential at core
       1 -82.6014       2 -82.5448       3 -82.5933       4 -82.5415       5 -98.4034
       6 -97.8348       7 -98.2236       8 -98.2284       9 -98.1911      10 -98.5396
      11 -98.4109      12 -98.5312      13 -98.4493      14 -97.9414      15 -98.7655
      16 -98.5494      17 -98.6178      18 -98.4737      19 -98.2009      20 -97.8044
      21 -98.2405      22 -98.1540      23 -98.5580      24 -98.4822      25 -98.5477
      26 -98.4349      27 -97.9291      28 -98.7454      29 -98.5682      30 -98.6341
      31 -39.6430      32 -39.6122      33 -64.9973      34 -64.7844      35 -64.7979
      36 -65.0232
```

| Site | Energy at the core (eV) | Below the element's mean (eV) | Madelung potential of the Bader charges (V) | Of the nominal charges (V) |
| --- | --- | --- | --- | --- |
| Ra1 | -64.997 | +0.10 | -8.40 | -11.43 |
| Ra2 | -64.784 | -0.12 | -8.34 | -11.29 |
| Ra3 | -64.798 | -0.10 | -8.31 | -11.23 |
| Ra4 | -65.023 | +0.12 | -8.37 | -11.35 |
| Ho1 | -39.643 | +0.02 | -11.20 | -18.22 |
| Ho2 | -39.612 | -0.02 | -11.23 | -18.27 |
| In1 | -82.601 | +0.03 | -7.85 | -19.07 |
| In2 | -82.545 | -0.03 | -8.34 | -19.81 |
| In3 | -82.593 | +0.02 | -7.86 | -19.07 |
| In4 | -82.541 | -0.03 | -8.31 | -19.77 |
| I1 | -98.403 | +0.04 | +3.20 | +7.50 |
| I2 | -97.835 | -0.53 | +5.21 | +8.00 |
| I3 | -98.224 | -0.14 | +6.19 | +8.64 |
| I4 | -98.228 | -0.14 | +6.09 | +8.83 |
| I5 | -98.191 | -0.17 | +5.44 | +7.41 |
| I6 | -98.540 | +0.18 | +2.74 | +7.16 |
| I7 | -98.411 | +0.05 | +3.18 | +7.47 |
| I8 | -98.531 | +0.17 | +2.75 | +7.18 |
| I9 | -98.449 | +0.09 | +2.69 | +7.03 |
| I10 | -97.941 | -0.42 | +5.15 | +7.90 |
| I11 | -98.766 | +0.40 | +4.33 | +9.79 |
| I12 | -98.549 | +0.19 | +4.13 | +8.51 |
| I13 | -98.618 | +0.25 | +4.83 | +9.26 |
| I14 | -98.474 | +0.11 | +2.90 | +6.96 |
| I15 | -98.201 | -0.16 | +6.15 | +8.60 |
| I16 | -97.804 | -0.56 | +5.15 | +7.92 |
| I17 | -98.240 | -0.12 | +6.12 | +8.89 |
| I18 | -98.154 | -0.21 | +5.34 | +7.28 |
| I19 | -98.558 | +0.19 | +3.10 | +7.46 |
| I20 | -98.482 | +0.12 | +2.93 | +7.01 |
| I21 | -98.548 | +0.18 | +3.06 | +7.39 |
| I22 | -98.435 | +0.07 | +2.65 | +6.97 |
| I23 | -97.929 | -0.43 | +5.12 | +7.88 |
| I24 | -98.745 | +0.38 | +4.28 | +9.72 |
| I25 | -98.568 | +0.20 | +4.18 | +8.55 |
| I26 | -98.634 | +0.27 | +4.85 | +9.32 |

The Madelung potentials are Ewald sums over point charges at the other nuclei. A higher one binds electrons more tightly, but it leaves out the atom's own charge and the shapes of its neighbours, so it need not follow small shifts. Their energy, E = ½ Σ qV, is -2.72 eV per atom with the Bader charges and -8.91 with the nominal ones.

## Thermal expansion and heat capacity of polymorph S2

The potential here is PET-MAD (pet-mad-s v1.6.0), an open one that learned r²SCAN and covers these elements. It has no spin–orbit coupling, and no bar covers that. Ra is given a mass of 226.03, and the heat and damage of radioactive decay are left out.

A harmonic crystal doesn't expand. A real one does because its frequencies change with strain, so that straining it can lower the phonons' free energy at the cost of some elastic energy. Two routes are taken. The first expands to first order about the static structure, which gives every direction. The second finds the least of the free energy over several volumes, which also gives the bulk modulus against temperature, but it keeps the static shape of the cell at each volume. Neither includes the change of frequency that the phonons' own amplitudes bring.

### Polymorph S2

The structure (P1, 36 atoms) was taken from DFT and relaxed again in PET-MAD, since phonons need a structure at rest in the forces that are used. Its volume went from 46.288 to 48.779 Å³ per atom, a change of 5.4%, and the furthest that an atom moved within the cell was 0.700 Å. The conventional cell is then a = 11.301, b = 11.301 and c = 16.175 Å, with α = 74.4°, β = 74.2° and γ = 63.8°.

The force constants come from moving each of the 36 atoms of the primitive cell by ±0.02 Å along three axes, in a supercell of 144 atoms whose shortest repeat is 20.1 Å. On a mesh of 8×8×6 wave vectors, which avoids Γ, the frequencies reach 5.99 THz and average 2.08 THz. The lowest is 0.05 THz, so none is imaginary.

The mesh's modes are spread as follows, per atom of the crystal. Each mode is divided among the elements by their shares of its kinetic energy.

| Frequency (THz) | All | In | I | Ho | Ra |
| --- | --- | --- | --- | --- | --- |
| 0.00 to 0.20 | 0.0074 | 0.0007 | 0.0049 | 0.0005 | 0.0013 |
| 0.20 to 0.40 | 0.0898 | 0.0075 | 0.0646 | 0.0044 | 0.0134 |
| 0.40 to 0.60 | 0.1756 | 0.0139 | 0.1321 | 0.0046 | 0.0251 |
| 0.60 to 0.80 | 0.2163 | 0.0171 | 0.1624 | 0.0050 | 0.0318 |
| 0.80 to 1.00 | 0.1978 | 0.0111 | 0.1499 | 0.0064 | 0.0304 |
| 1.00 to 1.20 | 0.2623 | 0.0165 | 0.1921 | 0.0086 | 0.0451 |
| 1.20 to 1.40 | 0.2672 | 0.0161 | 0.2063 | 0.0080 | 0.0368 |
| 1.40 to 1.60 | 0.2503 | 0.0192 | 0.1937 | 0.0073 | 0.0301 |
| 1.60 to 1.80 | 0.2525 | 0.0209 | 0.1923 | 0.0106 | 0.0286 |
| 1.80 to 2.00 | 0.2076 | 0.0123 | 0.1607 | 0.0073 | 0.0274 |
| 2.00 to 2.20 | 0.1282 | 0.0047 | 0.0950 | 0.0020 | 0.0264 |
| 2.20 to 2.40 | 0.1176 | 0.0019 | 0.0939 | 0.0022 | 0.0196 |
| 2.40 to 2.60 | 0.1052 | 0.0012 | 0.0899 | 0.0028 | 0.0114 |
| 2.60 to 2.80 | 0.0556 | 0.0001 | 0.0530 | 0.0003 | 0.0021 |
| 2.80 to 3.00 | 0.0168 | 0.0000 | 0.0161 | 0.0004 | 0.0002 |
| 3.00 to 3.20 | 0.0388 | 0.0001 | 0.0375 | 0.0007 | 0.0004 |
| 3.39 to 3.59 | 0.0666 | 0.0001 | 0.0276 | 0.0380 | 0.0008 |
| 3.59 to 3.79 | 0.0446 | 0.0001 | 0.0182 | 0.0255 | 0.0008 |
| 3.79 to 3.99 | 0.1111 | 0.0014 | 0.1086 | 0.0011 | 0.0000 |
| 3.99 to 4.19 | 0.0556 | 0.0002 | 0.0246 | 0.0301 | 0.0006 |
| 4.79 to 4.99 | 0.0998 | 0.0532 | 0.0459 | 0.0004 | 0.0003 |
| 4.99 to 5.19 | 0.0611 | 0.0336 | 0.0271 | 0.0002 | 0.0002 |
| 5.19 to 5.39 | 0.0613 | 0.0330 | 0.0279 | 0.0002 | 0.0002 |
| 5.59 to 5.79 | 0.0556 | 0.0336 | 0.0218 | 0.0000 | 0.0001 |
| 5.79 to 5.99 | 0.0556 | 0.0349 | 0.0205 | 0.0000 | 0.0001 |

#### Heat capacity and entropy

With x = hν/kT, a mode adds k·x²eˣ/(eˣ − 1)² to the heat capacity, k[x/(eˣ − 1) − ln(1 − e⁻ˣ)] to the entropy, and hν/2 + kT ln(1 − e⁻ˣ) to the free energy. These are averaged over the mesh, and given per atom. The mean square frequency is 6.46 THz², which corresponds to a Debye temperature of (h/k)·√(5⟨ν²⟩/3) = 158 K.

| T (K) | Free energy (meV) | Energy (meV) | Entropy (k) | Cv (k) | Cv (J/(g K)) |
| --- | --- | --- | --- | --- | --- |
| 0 | 12.88 | 12.88 | 0.0000 | 0.0000 | 0.0000 |
| 30 | 11.63 | 14.84 | 1.2403 | 1.5990 | 0.0959 |
| 40 | 10.34 | 16.37 | 1.7489 | 1.9320 | 0.1158 |
| 50 | 8.63 | 18.14 | 2.2066 | 2.1658 | 0.1298 |
| 75 | 2.81 | 23.22 | 3.1592 | 2.5146 | 0.1508 |
| 100 | −4.84 | 28.85 | 3.9095 | 2.6913 | 0.1613 |
| 125 | −13.94 | 34.76 | 4.5215 | 2.7892 | 0.1672 |
| 150 | −24.25 | 40.84 | 5.0357 | 2.8479 | 0.1707 |
| 200 | −47.81 | 53.27 | 5.8647 | 2.9108 | 0.1745 |
| 250 | −74.54 | 65.88 | 6.5179 | 2.9415 | 0.1763 |
| 300 | −103.81 | 78.59 | 7.0559 | 2.9587 | 0.1774 |
| 350 | −135.23 | 91.37 | 7.5128 | 2.9693 | 0.1780 |
| 400 | −168.47 | 104.18 | 7.9098 | 2.9762 | 0.1784 |
| 450 | −203.32 | 117.01 | 8.2606 | 2.9809 | 0.1787 |
| 500 | −239.60 | 129.86 | 8.5749 | 2.9844 | 0.1789 |
| 600 | −315.91 | 155.60 | 9.1194 | 2.9889 | 0.1792 |
| 700 | −396.53 | 181.37 | 9.5804 | 2.9916 | 0.1793 |
| 800 | −480.85 | 207.16 | 9.9800 | 2.9933 | 0.1795 |
| 900 | −568.40 | 232.96 | 10.3326 | 2.9945 | 0.1795 |
| 1000 | −658.82 | 258.77 | 10.6482 | 2.9954 | 0.1796 |

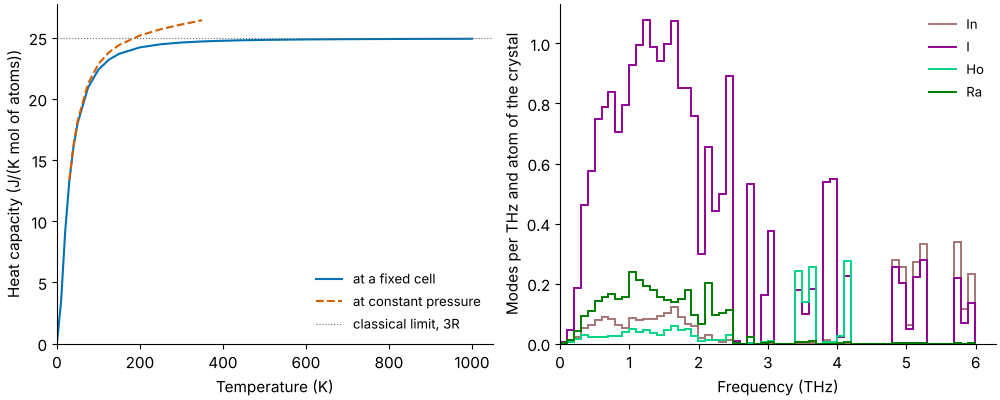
The lattice's heat capacity in S2 (left), and the density of the phonons from which it comes, divided among the elements by their shares of each mode's kinetic energy (right). The curve at constant pressure ends before the strain from warming passes 1.7% in the mean or 3% in one direction.

#### Stiffness

The cell was strained by ±0.6% in each of the six Voigt directions, with shears as engineering strains, and its atoms were relaxed each time. x, y and z are the Cartesian axes in which the conventional cell's unit vectors are a = (1.000, 0.025, −0.003), b = (0.419, 0.908, −0.006), c = (0.271, 0.177, 0.946). Stresses are in GPa, and positive in tension.

| Strain | xx | yy | zz | yz | xz | xy | Energy (meV/atom) | Largest shift (Å) |
| --- | --- | --- | --- | --- | --- | --- | --- | --- |
| +xx | 0.062 | 0.025 | 0.017 | −0.002 | 0.001 | −0.009 | 0.057 | 0.032 |
| −xx | −0.068 | −0.026 | −0.020 | 0.003 | −0.001 | 0.009 | 0.061 | 0.032 |
| +yy | 0.025 | 0.077 | 0.023 | 0.005 | 0.000 | −0.005 | 0.071 | 0.036 |
| −yy | −0.026 | −0.080 | −0.027 | −0.006 | 0.001 | 0.005 | 0.073 | 0.035 |
| +zz | 0.017 | 0.024 | 0.087 | 0.009 | 0.011 | −0.008 | 0.080 | 0.036 |
| −zz | −0.020 | −0.026 | −0.091 | −0.009 | −0.011 | 0.007 | 0.082 | 0.032 |
| +yz | −0.003 | 0.004 | 0.008 | 0.025 | −0.004 | 0.001 | 0.024 | 0.030 |
| −yz | 0.002 | −0.006 | −0.010 | −0.026 | 0.005 | −0.001 | 0.024 | 0.026 |
| +xz | 0.000 | −0.001 | 0.010 | −0.004 | 0.018 | −0.004 | 0.017 | 0.042 |
| −xz | −0.002 | 0.000 | −0.012 | 0.005 | −0.019 | 0.003 | 0.017 | 0.038 |
| +xy | −0.009 | −0.006 | −0.008 | 0.001 | −0.003 | 0.020 | 0.018 | 0.017 |
| −xy | 0.009 | 0.005 | 0.007 | −0.001 | 0.003 | −0.020 | 0.018 | 0.017 |

Each column of the stiffness is the difference between two such stresses over 0.012. So C₁₁ = (0.062 − (−0.068))/0.012 = 10.8 GPa. Making the matrix symmetric and giving it the relaxed structure's symmetry changes no entry by more than 0.1 GPa.

| C (GPa) | xx | yy | zz | yz | xz | xy |
| --- | --- | --- | --- | --- | --- | --- |
| xx | 10.8 | 4.3 | 3.1 | −0.4 | 0.2 | −1.5 |
| yy | 4.3 | 13.1 | 4.2 | 0.8 | −0.1 | −0.9 |
| zz | 3.1 | 4.2 | 14.8 | 1.5 | 1.8 | −1.2 |
| yz | −0.4 | 0.8 | 1.5 | 4.3 | −0.7 | 0.1 |
| xz | 0.2 | −0.1 | 1.8 | −0.7 | 3.0 | −0.6 |
| xy | −1.5 | −0.9 | −1.2 | 0.1 | −0.6 | 3.3 |

Its least eigenvalue is 2.1 GPa, so it resists every strain. Its inverse is the compliance S, and one over the sum of S's upper left nine entries is the static bulk modulus under even pressure, 6.1 GPa.

#### Grüneisen parameters

The force constants were calculated again in each of the twelve strained cells. A mode with eigenvector e and angular frequency ω then has γᵢ = −⟨e|∂D/∂εᵢ|e⟩/(2ω²) = −∂ln ω/∂εᵢ, where D is the dynamical matrix, and its volume parameter is the mean of γ along x, y and z. The optical modes at Γ are these. Modes within 0.005 THz share their mean. No separate long-range electric term is added to the phonons, so the splitting of longitudinal from transverse optical modes is missing at Γ and rough near it.

| Mode | THz | Mostly | γ xx | γ yy | γ zz | γ volume |
| --- | --- | --- | --- | --- | --- | --- |
| 4 | 0.36 | I 68% | 1.39 | 1.65 | 2.59 | 1.88 |
| 5 | 0.43 | I 75% | 9.08 | 9.89 | 2.88 | 7.28 |
| 6 | 0.44 | I 87% | 4.50 | 8.00 | 4.47 | 5.66 |
| 7 | 0.48 | I 80% | 4.73 | 5.47 | 2.40 | 4.20 |
| 8 | 0.51 | I 75% | 5.55 | 4.15 | 1.90 | 3.87 |
| 9 | 0.54 | I 75% | 4.57 | 5.84 | 7.50 | 5.97 |
| 10 | 0.55 | I 79% | 4.01 | 3.40 | 3.62 | 3.68 |
| 11 | 0.57 | I 85% | 3.13 | 3.10 | 4.40 | 3.54 |
| 12 | 0.66 | I 72% | 3.66 | 6.61 | 2.63 | 4.30 |
| 13 | 0.68 | I 77% | 2.74 | 3.13 | 2.35 | 2.74 |
| 14 | 0.71 | I 67% | 2.15 | 2.59 | 1.80 | 2.18 |
| 15 | 0.74 | I 66% | 2.48 | 3.66 | 2.48 | 2.87 |
| 16 | 0.75 | I 83% | 3.30 | 4.40 | 2.70 | 3.47 |
| 17 | 0.78 | I 80% | 0.95 | 1.73 | 2.57 | 1.75 |
| 18 | 0.80 | I 86% | 3.90 | 4.75 | 1.91 | 3.52 |
| 19 | 0.84 | I 74% | 1.58 | 1.64 | 2.09 | 1.77 |
| 20 | 0.85 | I 78% | 2.06 | 1.62 | 2.17 | 1.95 |
| 21 | 0.88 | I 75% | 0.40 | 0.74 | 1.68 | 0.94 |
| 22 | 0.89 | I 69% | 1.04 | 2.08 | −0.78 | 0.78 |
| 23 | 0.91 | I 81% | 0.61 | 1.10 | 2.40 | 1.37 |
| 24 | 0.97 | I 63% | 0.90 | 1.88 | 0.98 | 1.25 |
| 25 | 1.00 | I 71% | 1.11 | 2.25 | −0.24 | 1.04 |
| 26 | 1.02 | I 74% | 1.46 | 2.09 | 0.39 | 1.31 |
| 27 | 1.05 | I 56% | 0.55 | 0.97 | 0.14 | 0.55 |
| 28 | 1.08 | I 69% | 0.93 | 1.50 | 0.61 | 1.02 |
| 29 | 1.10 | I 83% | 1.38 | 2.97 | 1.13 | 1.82 |
| 30 | 1.12 | I 71% | 0.89 | 1.14 | 1.97 | 1.33 |
| 31 | 1.16 | I 72% | 0.45 | 1.21 | 1.86 | 1.17 |
| 32 | 1.17 | I 67% | 1.47 | 0.57 | 1.14 | 1.06 |
| 33 | 1.18 | I 83% | 1.09 | 0.59 | 1.41 | 1.03 |
| 34 | 1.19 | I 85% | 0.82 | 1.55 | 0.84 | 1.07 |
| 35 | 1.22 | I 72% | 0.28 | 0.07 | 0.50 | 0.28 |
| 36 | 1.22 | I 66% | 0.81 | 0.94 | 1.19 | 0.98 |
| 37 | 1.24 | I 82% | 0.94 | 0.97 | 0.91 | 0.94 |
| 38 | 1.26 | I 91% | 0.50 | 0.32 | 1.36 | 0.73 |
| 39 | 1.29 | I 75% | 0.73 | 0.45 | 1.67 | 0.95 |
| 40 | 1.31 | I 81% | 1.57 | 1.63 | 0.90 | 1.37 |
| 41 | 1.32 | I 71% | 0.26 | 0.68 | 0.92 | 0.62 |
| 42 | 1.35 | I 81% | 0.68 | 1.26 | 1.29 | 1.08 |
| 43 | 1.36 | I 82% | 1.93 | 0.97 | 1.31 | 1.40 |
| 44 | 1.40 | I 71% | 1.14 | 1.46 | 0.66 | 1.08 |
| 45 | 1.42 | I 77% | 1.38 | 1.54 | 0.73 | 1.22 |
| 46 | 1.42 | I 77% | 1.38 | 1.54 | 0.73 | 1.22 |
| 47 | 1.44 | I 80% | 1.77 | 1.57 | 0.81 | 1.38 |
| 48 | 1.45 | I 86% | 0.67 | 1.43 | 0.43 | 0.84 |
| 49 | 1.49 | I 77% | 0.95 | 0.99 | 0.91 | 0.95 |
| 50 | 1.55 | I 66% | 0.71 | 1.19 | 1.37 | 1.09 |
| 51 | 1.57 | I 79% | 1.23 | 0.50 | 0.61 | 0.78 |
| 52 | 1.60 | I 81% | 1.49 | 1.47 | 0.89 | 1.28 |
| 53 | 1.61 | I 73% | 0.61 | 0.39 | 1.22 | 0.74 |
| 54 | 1.61 | I 79% | 0.86 | 1.31 | 0.90 | 1.02 |
| 55 | 1.63 | I 75% | 0.55 | 0.97 | 0.99 | 0.84 |
| 56 | 1.66 | I 74% | 0.69 | 1.56 | −0.09 | 0.72 |
| 57 | 1.68 | I 81% | 0.60 | 0.97 | 0.19 | 0.58 |
| 58 | 1.68 | I 86% | 0.60 | 0.97 | 0.19 | 0.58 |
| 59 | 1.74 | I 70% | 0.72 | 1.10 | 1.42 | 1.08 |
| 60 | 1.76 | I 72% | 0.77 | 0.60 | 0.59 | 0.65 |
| 61 | 1.78 | I 69% | 0.17 | 1.20 | 0.62 | 0.66 |
| 62 | 1.78 | I 71% | 0.74 | 1.41 | 0.35 | 0.83 |
| 63 | 1.80 | I 75% | 0.54 | 0.28 | 1.23 | 0.68 |
| 64 | 1.84 | I 80% | 0.57 | 0.64 | 0.99 | 0.73 |
| 65 | 1.85 | I 81% | 0.32 | −0.36 | 0.54 | 0.17 |
| 66 | 1.88 | I 76% | 0.04 | 0.01 | 0.39 | 0.15 |
| 67 | 1.93 | I 83% | 0.48 | 0.39 | 0.45 | 0.44 |
| 68 | 1.93 | I 72% | 0.56 | 0.82 | 0.51 | 0.63 |
| 69 | 1.97 | I 79% | 0.91 | 0.73 | 1.01 | 0.88 |
| 70 | 1.97 | I 82% | 0.75 | 1.04 | 0.65 | 0.81 |
| 71 | 2.06 | I 77% | 0.89 | 1.18 | 2.20 | 1.42 |
| 72 | 2.13 | I 73% | 0.65 | 0.99 | 0.62 | 0.75 |
| 73 | 2.14 | I 70% | 0.76 | 0.57 | 0.88 | 0.73 |
| 74 | 2.17 | I 87% | 0.83 | 1.84 | 1.74 | 1.47 |
| 75 | 2.20 | I 77% | 0.83 | 1.12 | 1.96 | 1.31 |
| 76 | 2.21 | I 73% | 1.55 | 1.71 | 2.30 | 1.85 |
| 77 | 2.34 | I 81% | 1.00 | 0.84 | 0.42 | 0.76 |
| 78 | 2.37 | I 81% | 0.93 | 1.03 | 0.40 | 0.79 |
| 79 | 2.39 | I 82% | 0.80 | 0.83 | 1.38 | 1.00 |
| 80 | 2.41 | I 82% | 0.61 | 0.91 | 1.18 | 0.90 |
| 81 | 2.47 | I 89% | 0.67 | 0.69 | 0.27 | 0.54 |
| 82 | 2.50 | I 87% | 0.71 | 0.63 | 0.59 | 0.64 |
| 83 | 2.72 | I 98% | 0.36 | 0.52 | 1.37 | 0.75 |
| 84 | 2.77 | I 93% | 0.14 | 0.48 | 1.02 | 0.55 |
| 85 | 3.00 | I 96% | 0.65 | 0.63 | 0.54 | 0.61 |
| 86 | 3.02 | I 97% | 0.38 | 0.92 | 0.55 | 0.62 |
| 87 | 3.44 | Ho 56% | 0.26 | −0.14 | 0.75 | 0.29 |
| 88 | 3.48 | Ho 58% | 0.43 | 0.02 | 0.54 | 0.33 |
| 89 | 3.55 | Ho 58% | 0.00 | 0.23 | 1.38 | 0.54 |
| 90 | 3.66 | Ho 57% | 0.13 | 0.30 | 1.22 | 0.55 |
| 91 | 3.83 | I 97% | 0.19 | 0.18 | 0.55 | 0.31 |
| 92 | 3.87 | I 97% | 0.20 | 0.22 | 0.50 | 0.31 |
| 93 | 3.94 | I 99% | 0.16 | 0.00 | 0.07 | 0.08 |
| 94 | 3.96 | I 99% | −0.03 | 0.24 | 0.04 | 0.08 |
| 95 | 4.09 | Ho 55% | −0.03 | 0.21 | −0.12 | 0.02 |
| 96 | 4.10 | Ho 55% | 0.21 | 0.38 | −0.18 | 0.14 |
| 97 | 4.83 | In 51% | 0.08 | 0.07 | −0.15 | 0.00 |
| 98 | 4.87 | In 53% | 0.10 | −0.21 | −0.31 | −0.14 |
| 99 | 4.95 | In 54% | 0.32 | 0.43 | 0.31 | 0.35 |
| 100 | 4.98 | In 56% | 0.29 | 0.38 | 0.21 | 0.29 |
| 101 | 5.15 | In 56% | 0.12 | 0.05 | 0.56 | 0.24 |
| 102 | 5.18 | In 55% | 0.09 | 0.17 | 0.53 | 0.26 |
| 103 | 5.21 | In 53% | −0.04 | −0.10 | 0.19 | 0.02 |
| 104 | 5.24 | In 53% | 0.18 | −0.41 | 0.25 | 0.00 |
| 105 | 5.72 | In 61% | 0.28 | 0.39 | 0.40 | 0.36 |
| 106 | 5.73 | In 61% | 0.25 | 0.34 | 0.39 | 0.33 |
| 107 | 5.86 | In 63% | −0.02 | 0.29 | 0.00 | 0.09 |
| 108 | 5.99 | In 63% | −0.09 | 0.25 | 0.03 | 0.06 |

Over the whole mesh, with the branches numbered by frequency at each wave vector:

| Branch | Range (THz) | Mean γ | Its standard deviation | Heat capacity at 300 K (k) | Mostly |
| --- | --- | --- | --- | --- | --- |
| 1 | 0.05 to 0.34 | 5.79 | 2.49 | 0.979 | I 71% |
| 2 | 0.08 to 0.38 | 4.18 | 1.99 | 0.989 | I 71% |
| 3 | 0.11 to 0.40 | 4.09 | 1.39 | 1.000 | I 72% |
| 4 | 0.30 to 0.44 | 3.47 | 1.33 | 1.000 | I 73% |
| 5 | 0.38 to 0.48 | 4.22 | 1.45 | 1.000 | I 75% |
| 6 | 0.42 to 0.52 | 4.03 | 1.17 | 1.000 | I 76% |
| 7 | 0.47 to 0.55 | 4.02 | 1.14 | 0.999 | I 75% |
| 8 | 0.50 to 0.56 | 3.22 | 0.83 | 0.999 | I 76% |
| 9 | 0.53 to 0.60 | 3.10 | 0.65 | 0.999 | I 75% |
| 10 | 0.55 to 0.62 | 2.96 | 0.52 | 0.999 | I 75% |
| 11 | 0.57 to 0.64 | 3.06 | 0.51 | 0.999 | I 75% |
| 12 | 0.62 to 0.67 | 3.03 | 0.53 | 0.999 | I 74% |
| 13 | 0.64 to 0.69 | 2.91 | 0.60 | 0.999 | I 75% |
| 14 | 0.68 to 0.71 | 2.65 | 0.52 | 0.999 | I 75% |
| 15 | 0.70 to 0.74 | 2.49 | 0.57 | 0.999 | I 76% |
| 16 | 0.72 to 0.77 | 2.46 | 0.74 | 0.999 | I 77% |
| 17 | 0.75 to 0.80 | 2.03 | 0.65 | 0.999 | I 75% |
| 18 | 0.78 to 0.82 | 2.11 | 0.61 | 0.999 | I 75% |
| 19 | 0.81 to 0.85 | 1.82 | 0.40 | 0.999 | I 74% |
| 20 | 0.83 to 0.88 | 1.90 | 0.45 | 0.998 | I 75% |
| 21 | 0.85 to 0.91 | 1.97 | 0.50 | 0.998 | I 76% |
| 22 | 0.88 to 0.93 | 1.67 | 0.40 | 0.998 | I 79% |
| 23 | 0.91 to 0.95 | 1.61 | 0.32 | 0.998 | I 78% |
| 24 | 0.95 to 0.99 | 1.51 | 0.40 | 0.998 | I 75% |
| 25 | 0.97 to 1.01 | 1.39 | 0.35 | 0.998 | I 72% |
| 26 | 0.99 to 1.03 | 1.31 | 0.32 | 0.998 | I 72% |
| 27 | 1.02 to 1.05 | 1.23 | 0.37 | 0.998 | I 70% |
| 28 | 1.04 to 1.08 | 1.28 | 0.34 | 0.998 | I 70% |
| 29 | 1.06 to 1.11 | 1.14 | 0.35 | 0.998 | I 71% |
| 30 | 1.07 to 1.12 | 1.04 | 0.38 | 0.997 | I 74% |
| 31 | 1.10 to 1.16 | 1.10 | 0.34 | 0.997 | I 74% |
| 32 | 1.13 to 1.16 | 1.19 | 0.26 | 0.997 | I 74% |
| 33 | 1.15 to 1.19 | 1.04 | 0.29 | 0.997 | I 75% |
| 34 | 1.16 to 1.21 | 1.00 | 0.32 | 0.997 | I 78% |
| 35 | 1.18 to 1.23 | 0.97 | 0.25 | 0.997 | I 77% |
| 36 | 1.19 to 1.24 | 0.96 | 0.25 | 0.997 | I 78% |
| 37 | 1.22 to 1.26 | 1.03 | 0.24 | 0.997 | I 78% |
| 38 | 1.25 to 1.27 | 1.03 | 0.24 | 0.997 | I 77% |
| 39 | 1.27 to 1.30 | 1.03 | 0.25 | 0.996 | I 77% |
| 40 | 1.28 to 1.33 | 1.08 | 0.23 | 0.996 | I 76% |
| 41 | 1.31 to 1.35 | 1.21 | 0.26 | 0.996 | I 78% |
| 42 | 1.33 to 1.37 | 1.27 | 0.24 | 0.996 | I 77% |
| 43 | 1.36 to 1.39 | 1.20 | 0.25 | 0.996 | I 77% |
| 44 | 1.38 to 1.41 | 1.19 | 0.22 | 0.996 | I 77% |
| 45 | 1.40 to 1.43 | 1.13 | 0.18 | 0.996 | I 76% |
| 46 | 1.42 to 1.45 | 1.10 | 0.17 | 0.996 | I 78% |
| 47 | 1.43 to 1.48 | 1.03 | 0.17 | 0.996 | I 78% |
| 48 | 1.45 to 1.51 | 0.98 | 0.21 | 0.995 | I 78% |
| 49 | 1.48 to 1.52 | 0.93 | 0.18 | 0.995 | I 79% |
| 50 | 1.51 to 1.55 | 0.88 | 0.16 | 0.995 | I 77% |
| 51 | 1.53 to 1.58 | 0.85 | 0.16 | 0.995 | I 77% |
| 52 | 1.55 to 1.59 | 0.88 | 0.16 | 0.995 | I 77% |
| 53 | 1.57 to 1.61 | 0.86 | 0.15 | 0.995 | I 77% |
| 54 | 1.59 to 1.63 | 0.85 | 0.15 | 0.994 | I 76% |
| 55 | 1.61 to 1.65 | 0.77 | 0.16 | 0.994 | I 77% |
| 56 | 1.63 to 1.66 | 0.73 | 0.17 | 0.994 | I 77% |
| 57 | 1.66 to 1.69 | 0.74 | 0.14 | 0.994 | I 77% |
| 58 | 1.67 to 1.72 | 0.63 | 0.14 | 0.994 | I 78% |
| 59 | 1.71 to 1.75 | 0.78 | 0.17 | 0.994 | I 76% |
| 60 | 1.73 to 1.77 | 0.71 | 0.25 | 0.993 | I 76% |
| 61 | 1.76 to 1.79 | 0.52 | 0.36 | 0.993 | I 75% |
| 62 | 1.78 to 1.80 | 0.59 | 0.40 | 0.993 | I 74% |
| 63 | 1.79 to 1.85 | 0.68 | 0.35 | 0.993 | I 74% |
| 64 | 1.82 to 1.86 | 0.77 | 0.37 | 0.993 | I 75% |
| 65 | 1.85 to 1.87 | 0.60 | 0.43 | 0.993 | I 75% |
| 66 | 1.86 to 1.90 | 0.42 | 0.28 | 0.993 | I 74% |
| 67 | 1.92 to 1.95 | 0.55 | 0.13 | 0.992 | I 83% |
| 68 | 1.93 to 1.96 | 0.61 | 0.13 | 0.992 | I 80% |
| 69 | 1.96 to 2.01 | 0.74 | 0.14 | 0.992 | I 81% |
| 70 | 1.97 to 2.02 | 0.80 | 0.18 | 0.992 | I 79% |
| 71 | 2.06 to 2.12 | 1.20 | 0.22 | 0.991 | I 73% |
| 72 | 2.10 to 2.15 | 0.90 | 0.31 | 0.990 | I 72% |
| 73 | 2.15 to 2.18 | 1.13 | 0.23 | 0.990 | I 74% |
| 74 | 2.16 to 2.20 | 1.31 | 0.21 | 0.990 | I 74% |
| 75 | 2.20 to 2.25 | 1.49 | 0.13 | 0.990 | I 79% |
| 76 | 2.21 to 2.30 | 1.38 | 0.18 | 0.989 | I 78% |
| 77 | 2.32 to 2.35 | 0.70 | 0.05 | 0.988 | I 81% |
| 78 | 2.34 to 2.38 | 0.68 | 0.06 | 0.988 | I 81% |
| 79 | 2.38 to 2.42 | 0.87 | 0.06 | 0.988 | I 85% |
| 80 | 2.41 to 2.45 | 0.82 | 0.07 | 0.987 | I 85% |
| 81 | 2.45 to 2.48 | 0.69 | 0.10 | 0.987 | I 87% |
| 82 | 2.47 to 2.50 | 0.73 | 0.07 | 0.987 | I 85% |
| 83 | 2.72 to 2.74 | 0.70 | 0.02 | 0.984 | I 96% |
| 84 | 2.74 to 2.77 | 0.57 | 0.01 | 0.984 | I 95% |
| 85 | 2.99 to 3.00 | 0.59 | 0.01 | 0.981 | I 96% |
| 86 | 3.01 to 3.02 | 0.60 | 0.01 | 0.981 | I 97% |
| 87 | 3.44 to 3.50 | 0.36 | 0.05 | 0.975 | Ho 56% |
| 88 | 3.47 to 3.52 | 0.38 | 0.03 | 0.974 | Ho 58% |
| 89 | 3.56 to 3.63 | 0.51 | 0.01 | 0.973 | Ho 56% |
| 90 | 3.63 to 3.69 | 0.51 | 0.01 | 0.972 | Ho 58% |
| 91 | 3.83 to 3.86 | 0.30 | 0.01 | 0.969 | I 97% |
| 92 | 3.85 to 3.87 | 0.28 | 0.01 | 0.969 | I 97% |
| 93 | 3.93 to 3.94 | 0.08 | 0.01 | 0.968 | I 98% |
| 94 | 3.95 to 3.97 | 0.09 | 0.01 | 0.967 | I 99% |
| 95 | 4.09 to 4.14 | 0.00 | 0.04 | 0.965 | Ho 54% |
| 96 | 4.10 to 4.16 | 0.10 | 0.05 | 0.964 | Ho 54% |
| 97 | 4.83 to 4.85 | 0.01 | 0.02 | 0.952 | In 52% |
| 98 | 4.86 to 4.91 | −0.01 | 0.05 | 0.951 | In 52% |
| 99 | 4.93 to 5.00 | 0.28 | 0.04 | 0.949 | In 55% |
| 100 | 4.97 to 5.02 | 0.27 | 0.03 | 0.949 | In 56% |
| 101 | 5.15 to 5.18 | 0.16 | 0.05 | 0.945 | In 55% |
| 102 | 5.16 to 5.21 | 0.20 | 0.03 | 0.945 | In 55% |
| 103 | 5.21 to 5.25 | 0.06 | 0.03 | 0.944 | In 54% |
| 104 | 5.24 to 5.29 | 0.06 | 0.06 | 0.943 | In 54% |
| 105 | 5.72 to 5.73 | 0.34 | 0.02 | 0.933 | In 61% |
| 106 | 5.73 to 5.75 | 0.32 | 0.02 | 0.933 | In 61% |
| 107 | 5.86 to 5.91 | 0.11 | 0.02 | 0.929 | In 63% |
| 108 | 5.94 to 5.99 | 0.07 | 0.02 | 0.927 | In 63% |

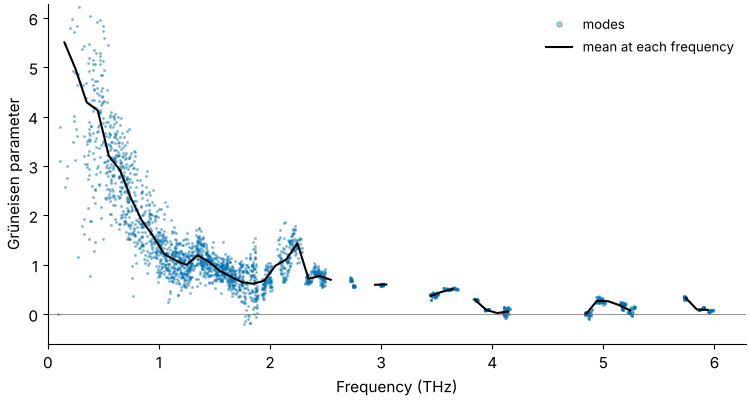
The volume Grüneisen parameters of 2,500 modes of S2 picked at random from the mesh, of which 17 lie outside the plot. A positive one softens as the crystal swells. Modes with a negative one hold 1.7% of the heat capacity at 300 K.

#### Expansion to first order

Warming at a fixed cell builds up a thermal pressure, positive in compression, whose slope with temperature is Σ c·γᵢ/V over the modes, where c is a mode's heat capacity. Letting the cell yield turns that into α = S·Σ c·γ/V. At 300 K, Cv = 2.9587 k per atom and V = 48.779 Å³ per atom, so Cv/V = 0.8374 MPa/K.

| Direction | γ, weighted by heat capacity | Thermal pressure's slope (MPa/K) | α (10⁻⁶/K) |
| --- | --- | --- | --- |
| xx | 1.181 | 0.989 | 62.06 |
| yy | 1.398 | 1.171 | 59.25 |
| zz | 1.121 | 0.938 | 25.35 |
| yz | 0.231 | 0.193 | 37.50 |
| xz | 0.177 | 0.148 | 40.70 |
| xy | −0.224 | −0.187 | 2.57 |

The first three add up to a volume coefficient of 146.7×10⁻⁶/K, and the shears are engineering strains. The tensor's principal values are 10.5, 59.2, 77.0×10⁻⁶/K. Zero-point motion alone swells the static cell by 0.41% in volume. The heat capacity at constant pressure adds T·V·α·C·α, which is 0.1774 k per atom at 300 K.

| T (K) | γ = αBV/Cv | α along a (10⁻⁶/K) | along b | along c | α volume | Volume over the static one (%) | Cp (J/(K mol of atoms)) |
| --- | --- | --- | --- | --- | --- | --- | --- |
| 30 | 1.498 | 50.41 | 50.09 | 32.59 | 111.44 | 0.600 | 13.381 |
| 40 | 1.368 | 54.51 | 53.87 | 36.84 | 122.94 | 0.717 | 16.203 |
| 50 | 1.288 | 56.85 | 55.99 | 39.49 | 129.81 | 0.844 | 18.202 |
| 75 | 1.182 | 59.58 | 58.40 | 42.80 | 138.29 | 1.181 | 21.238 |
| 100 | 1.133 | 60.67 | 59.33 | 44.19 | 141.89 | 1.532 | 22.839 |
| 125 | 1.108 | 61.20 | 59.78 | 44.88 | 143.73 | 1.889 | 23.783 |
| 150 | 1.093 | 61.49 | 60.02 | 45.28 | 144.78 | 2.250 | 24.399 |
| 200 | 1.077 | 61.79 | 60.26 | 45.68 | 145.87 | 2.977 | 25.175 |
| 250 | 1.070 | 61.93 | 60.38 | 45.86 | 146.38 | 3.707 | 25.682 |
| 300 | 1.066 | 62.00 | 60.44 | 45.97 | 146.67 | 4.440 | 26.075 |
| 350 | 1.063 | 62.05 | 60.48 | 46.03 | 146.84 | 5.174 | 26.412 |

Under 30 K the mesh is too coarse for the few modes that count. By 400 K the strain from warming has passed 1.7% in the mean or 3% in one direction, and a theory of first order gives no value.

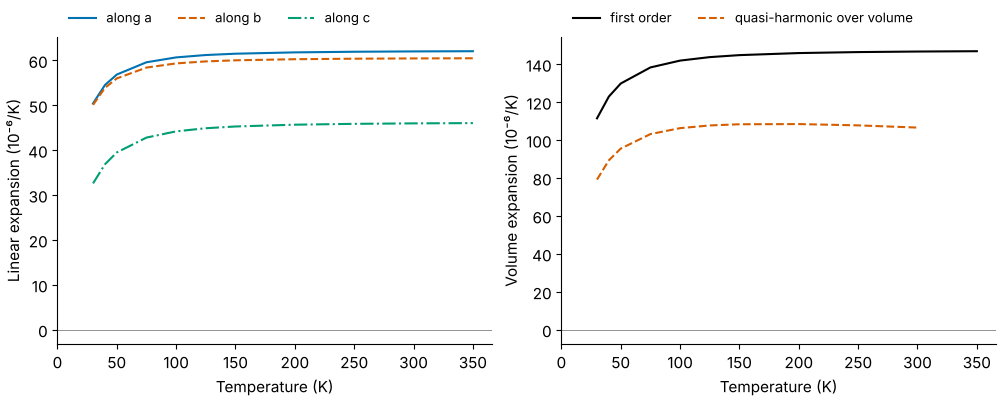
The coefficients of thermal expansion of S2, along the conventional cell's axes to first order (left) and of its volume (right). The first-order curves end before the strain from warming passes 1.7% in the mean or 3% in one direction. The quasi-harmonic curve ends where its least free energy leaves the volumes in the fit, or at 1,000 K.

#### The quasi-harmonic approximation over volume

At each of these volumes the cell's shape and the atoms were relaxed in the static potential, and the phonons were calculated again. Energies are in meV per atom, the static one being measured from the static minimum.

| Change (%) | Volume (Å³/atom) | Static energy | Static pressure (GPa) | Lowest mode (THz) | Mean (THz) | Phonons' free energy at 0 K | 300 K | 600 K | 900 K | In the fit |
| --- | --- | --- | --- | --- | --- | --- | --- | --- | --- | --- |
| −3.5 | 47.072 | 1.32 | 0.262 | 0.07 | 2.119 | 13.14 | −101.42 | −311.14 | −561.25 | yes |
| −2.0 | 47.804 | 0.41 | 0.139 | 0.06 | 2.101 | 13.03 | −102.30 | −312.89 | −563.87 | yes |
| −1.0 | 48.292 | 0.10 | 0.065 | 0.06 | 2.089 | 12.96 | −102.98 | −314.25 | −565.91 | yes |
| 0.0 | 48.779 | 0.00 | 0.000 | 0.05 | 2.077 | 12.88 | −103.81 | −315.91 | −568.40 | yes |
| 1.0 | 49.267 | 0.09 | −0.056 | 0.05 | 2.066 | 12.82 | −104.51 | −317.29 | −570.46 | yes |
| 2.0 | 49.755 | 0.34 | −0.111 | 0.05 | 2.057 | 12.76 | −104.99 | −318.26 | −571.92 | yes |
| 3.5 | 50.487 | 1.02 | −0.185 | 0.04 | 2.043 | 12.67 | −105.76 | −319.79 | −574.21 | yes |
| 5.0 | 51.218 | 1.99 | −0.231 | 0.04 | 2.046 | 12.69 | −105.29 | −318.83 | −572.77 | no |
| 7.0 | 52.194 | 3.53 | −0.278 | 0.04 | 2.039 | 12.65 | −105.87 | −319.99 | −574.51 | no |
| 9.5 | 53.413 | 5.89 | −0.332 | 0.02 | 2.024 | 12.55 | −107.05 | −322.32 | −577.97 | no |

Modes that are imaginary or under 0.1 THz are left out of the sums, and take their entropy with them. So the fit uses the longest run of volumes round the static one in which a real lowest mode keeps a third of its frequency, the share that is left out changes by under 0.05%, the cell relaxed, and the results lie on smooth curves.

The static energy is fitted by a third-order Birch–Murnaghan curve, which gives the calculated pressures within 0.01 GPa, and the phonons' free energy by a parabola, which misses it at 300 K by at most 0.125 meV per atom. Their sum F is least at the equilibrium volume. There B = V·∂²F/∂V², α = (∂s/∂V)/B with s the entropy, and Cp = Cv + T·V·B·α².

| T (K) | Volume (Å³/atom) | B (GPa) | α volume (10⁻⁶/K) | The same to first order | Cp (J/(K mol of atoms)) |
| --- | --- | --- | --- | --- | --- |
| 0 | 48.9612 | 6.1 | 0.0 | 0.0 | 0.000 |
| 50 | 49.1114 | 6.0 | 95.5 | 129.8 | 18.117 |
| 75 | 49.2343 | 6.0 | 103.1 | 138.3 | 21.072 |
| 100 | 49.3632 | 5.9 | 106.3 | 141.9 | 22.594 |
| 125 | 49.4956 | 5.9 | 107.7 | 143.7 | 23.460 |
| 150 | 49.6296 | 5.8 | 108.3 | 144.8 | 23.998 |
| 200 | 49.8993 | 5.7 | 108.4 | 145.9 | 24.614 |
| 250 | 50.1699 | 5.6 | 107.7 | 146.4 | 24.956 |
| 300 | 50.4397 | 5.5 | 106.6 | 146.7 | 25.176 |

By 350 K the least free energy has left the volumes in the fit, and no value is given.

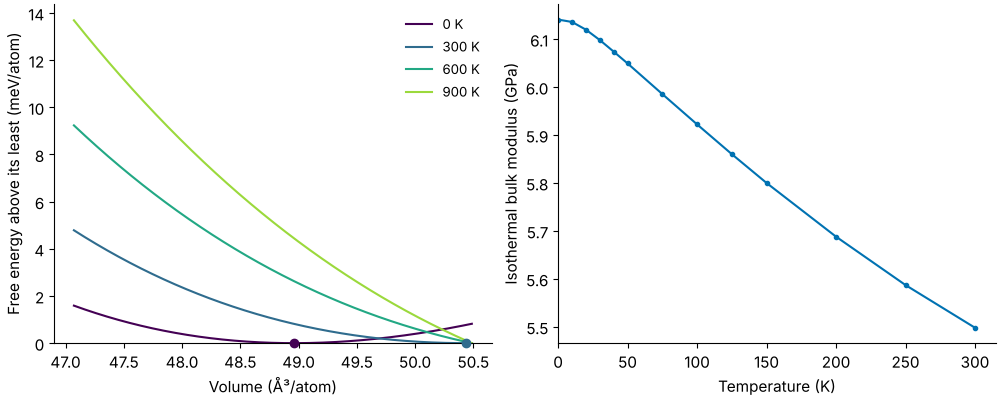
The fitted quasi-harmonic free energy of S2 against volume, each curve measured from its own lowest value, with a dot on each minimum that lies inside the range (left). The bulk modulus is the curvature at the minimum (right).

#### Error bars

The first-order calculation was repeated with a supercell of 108 atoms, a mesh of 6×6×4 and strains of ±1.0%. Its lowest mode is 0.08 THz. At 300 K the two runs give the following.

| Run | α along a (10⁻⁶/K) | along b | along c | α volume | γ = αBV/Cv | Static B (GPa) | Cp (J/(K mol of atoms)) | Entropy (J/(K mol of atoms)) |
| --- | --- | --- | --- | --- | --- | --- | --- | --- |
| Main | 62.00 | 60.44 | 45.97 | 146.67 | 1.07 | 6.08 | 26.08 | 58.67 |
| Repeated | 65.88 | 61.06 | 51.15 | 141.96 | 1.03 | 6.09 | 26.04 | 58.68 |

The fit over volume was repeated without an outer volume.

| Fit | B (GPa) | α volume (10⁻⁶/K) |
| --- | --- | --- |
| All volumes | 5.50 | 106.57 |
| Without the smallest | 7.38 | 69.61 |

| Value | Source | Arithmetic | Change |
| --- | --- | --- | --- |
| Volume expansion, first order (10⁻⁶/K) | supercell, mesh and strain | 141.96 − 146.67 | −4.71 |
| Volume expansion, first order (10⁻⁶/K) | the two theories | 106.57 − 146.67 | −40.10 |
| Volume expansion, quasi-harmonic over volume (10⁻⁶/K) | the two theories | 146.67 − 106.57 | 40.10 |
| Volume expansion, quasi-harmonic over volume (10⁻⁶/K) | the fit's range | 69.61 − 106.57 | −36.96 |
| Grüneisen parameter, αBV/Cv | supercell, mesh and strain | 1.03 − 1.07 | −0.04 |
| Grüneisen parameter, αBV/Cv | the two theories | −40.10 × 0.0073, which is BV/Cv in 10⁶ K | −0.29 |
| Cp (J/(K mol of atoms)) | supercell, mesh and strain | 26.04 − 26.08 | −0.04 |
| Cp (J/(K mol of atoms)) | the expansion's bar | 2 × 40.38/146.67 × 1.47, which is Cp − Cv | 0.81 |
| Vibrational entropy (J/(K mol of atoms)) | supercell, mesh and strain | 58.68 − 58.67 | 0.01 |
| Static bulk modulus (GPa) | supercell, mesh and strain | 6.09 − 6.08 | 0.01 |
| Bulk modulus, quasi-harmonic over volume (GPa) | the fit's range | 7.38 − 5.50 | 1.88 |

A value's bar is the root of the sum of the squares of its changes, and at least one in the last place that is printed.

### The polymorph's values

| At 300 K | Value | Error bar | The bar covers |
| --- | --- | --- | --- |
| Volume expansion, first order (10⁻⁶/K) | 146.7 | ±40.4 | supercell, mesh and strain; the two theories |
| Volume expansion, quasi-harmonic over volume (10⁻⁶/K) | 106.6 | ±54.5 | the two theories; the fit's range |
| Grüneisen parameter, αBV/Cv | 1.07 | ±0.29 | supercell, mesh and strain; the two theories |
| Cp (J/(K mol of atoms)) | 26.08 | ±0.81 | supercell, mesh and strain; the expansion's bar |
| Vibrational entropy (J/(K mol of atoms)) | 58.67 | ±0.01 | supercell, mesh and strain |
| Static bulk modulus (GPa) | 6.1 | ±0.1 | supercell, mesh and strain |
| Bulk modulus, quasi-harmonic over volume (GPa) | 5.5 | ±1.9 | the fit's range |
| Cp (J/(g K)) | 0.188 | ±0.006 | supercell, mesh and strain; the expansion's bar |
| Debye temperature of the hot limit, from the mean square frequency (K) | 158 | not calculated | nothing |

The linear expansion of S2 at 300 K, to first order and in 10⁻⁶/K, is:

| Run | Along a | Along b | Along c | Least principal value | Middle | Greatest |
| --- | --- | --- | --- | --- | --- | --- |
| Main | 62.0 | 60.4 | 46.0 | 10.5 | 59.2 | 77.0 |
| Repeated with other settings | 65.9 | 61.1 | 51.1 | 0.4 | 51.0 | 90.5 |

As a test, six supercells were drawn from the harmonic phonons' own distribution of displacements, with zero-point motion. This is the rms force that the harmonic constants miss in them, as a share of the whole, at the first of 100, 300 and 600 K where it passes 40%. A large share need not shift an element's mean frequency much.

| T (K) | All atoms of S2 | In | I | Ho | Ra |
| --- | --- | --- | --- | --- | --- |
| 300 | 40% | 35% | 41% | 32% | 51% |

No bar covers anharmonicity beyond the quasi-harmonic level or the functional's error. For these phonons DFT's structure of S2 was relaxed afresh in PET-MAD, which changed it by 5.4% in volume and up to 0.70 Å in an atom's place. The phonons are those of the result, which can differ from the search's structure too. In S2 40% of the rms force at 300 K isn't harmonic, so its values at that temperature and above are rough. No separate long-range electric term is added to the phonons, so the splitting of longitudinal from transverse optical modes is missing at Γ and rough near it. Values above room temperature assume that the phase survives.

## Inelastic neutron scattering of polymorph S2

The potential here is PET-MAD (pet-mad-s v1.6.0), an open one that learned r²SCAN and covers these elements. It has no spin–orbit coupling, and no bar covers that. Ra is given a mass of 226.03, and the heat and damage of radioactive decay are left out.

A neutron that creates a phonon loses that phonon's energy, so the scattering at each momentum transfer Q maps the spectrum. For one mode of angular frequency ω and eigenvector e, the strength is |Σ b·exp(−Q·U·Q/2)·(Q·e)/√m|²·(n + 1)·ħ/(2ω). Σ runs over the primitive cell's N atoms, b is the natural element's coherent scattering length in pymatgen's table, U the atom's mean square displacement, m its mass and n the mode's occupation. The dynamical matrix is taken at Q with the atoms' positions in its phases, so e already holds the phase factor through which the atoms interfere. S(Q, E) is the sum of the strengths in an energy bin, averaged over the directions of Q, and divided by N and by the bin's width. Modes under 0.1 THz are left out.

### Polymorph S2

The phonons are PET-MAD's, from a supercell of 144 atoms. In each of 40 shells of Q, 0.25 1/Å thick, 100 vectors were drawn at random. The table gives S(Q, E) in thousandths of fm² per meV and atom, averaged over ranges of Q in 1/Å. Empty rows are skipped. Below the optical modes the scattering comes from few of the vectors, and is the least sure. Warming fills the low modes, but its thermal factor also weakens every one-phonon line, so the warm spectrum can lie under the cold one at high energies.

| Energy (meV) | 20 K, Q 0 to 2 | 20 K, Q 2 to 4 | 20 K, Q 4 to 6 | 20 K, Q 6 to 8 | 20 K, Q 8 to 10 | 300 K, Q 2 to 10 |
| --- | --- | --- | --- | --- | --- | --- |
| 0.0 to 0.6 | 9.7 | 57.4 | 129.7 | 215.8 | 173.9 | 369.5 |
| 0.6 to 1.3 | 29.6 | 203.2 | 512.7 | 903.8 | 1320.5 | 1336.6 |
| 1.3 to 1.9 | 37.4 | 262.8 | 674.0 | 1169.1 | 1558.8 | 1396.8 |
| 1.9 to 2.6 | 31.0 | 216.6 | 534.0 | 973.8 | 1324.3 | 922.5 |
| 2.6 to 3.2 | 22.3 | 167.6 | 429.5 | 737.9 | 1019.7 | 655.7 |
| 3.2 to 3.9 | 17.2 | 124.3 | 321.9 | 543.7 | 763.6 | 442.4 |
| 3.9 to 4.5 | 16.1 | 122.8 | 313.7 | 534.3 | 777.9 | 414.1 |
| 4.5 to 5.2 | 16.0 | 113.0 | 289.2 | 490.5 | 706.3 | 350.5 |
| 5.2 to 5.8 | 12.3 | 91.8 | 239.4 | 413.7 | 588.6 | 265.9 |
| 5.8 to 6.4 | 9.3 | 76.1 | 190.9 | 329.5 | 477.7 | 200.9 |
| 6.4 to 7.1 | 8.7 | 73.4 | 181.4 | 315.6 | 452.3 | 181.4 |
| 7.1 to 7.7 | 7.9 | 66.0 | 169.3 | 288.4 | 427.8 | 166.4 |
| 7.7 to 8.4 | 5.3 | 39.0 | 100.7 | 179.6 | 256.8 | 91.6 |
| 8.4 to 9.0 | 4.0 | 26.2 | 68.5 | 124.0 | 178.6 | 61.1 |
| 9.0 to 9.7 | 3.6 | 24.9 | 65.2 | 115.7 | 172.6 | 60.5 |
| 9.7 to 10.3 | 5.3 | 34.1 | 84.3 | 154.7 | 222.1 | 74.4 |
| 10.3 to 11.0 | 0.2 | 1.4 | 3.2 | 6.6 | 10.7 | 3.0 |
| 11.0 to 11.6 | 1.6 | 10.6 | 27.4 | 48.9 | 71.8 | 24.2 |
| 12.2 to 12.9 | 1.5 | 10.9 | 26.7 | 40.8 | 65.1 | 19.8 |
| 14.2 to 14.8 | 2.8 | 12.9 | 31.8 | 63.4 | 89.9 | 26.1 |
| 14.8 to 15.5 | 2.0 | 11.1 | 27.2 | 50.4 | 76.0 | 24.4 |
| 15.5 to 16.1 | 1.0 | 7.9 | 18.3 | 33.4 | 47.8 | 9.8 |
| 16.1 to 16.7 | 1.0 | 7.7 | 17.7 | 32.4 | 45.7 | 7.9 |
| 16.7 to 17.4 | 2.2 | 11.2 | 26.1 | 45.4 | 69.8 | 19.8 |
| 19.3 to 20.0 | 0.0 | 0.0 | 0.0 | 0.0 | 0.0 | 0.0 |
| 20.0 to 20.6 | 1.7 | 7.5 | 19.7 | 35.5 | 51.0 | 8.5 |
| 20.6 to 21.3 | 0.4 | 1.5 | 3.9 | 7.3 | 10.3 | 1.8 |
| 21.3 to 21.9 | 2.0 | 8.5 | 22.3 | 39.8 | 56.6 | 9.1 |
| 23.2 to 23.8 | 1.0 | 3.9 | 10.1 | 16.7 | 26.0 | 4.3 |
| 23.8 to 24.5 | 0.5 | 1.8 | 4.4 | 8.7 | 11.7 | 1.8 |
| 24.5 to 25.1 | 0.4 | 2.0 | 4.7 | 7.9 | 13.0 | 1.8 |

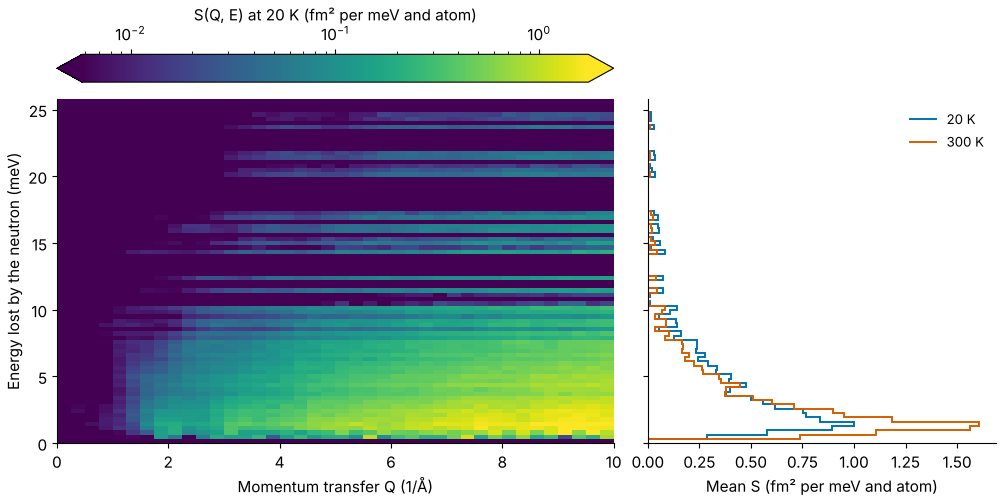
The coherent one-phonon scattering by a powder of S2 at 20 K (left, on a logarithmic scale), and its mean over Q from 2 to 10 1/Å at two temperatures (right). The speckle comes from sampling 100 vectors in each shell of Q.

These are the peaks of the mean spectrum at 20 K. A peak is a bin, 0.32 meV wide, that stands over three combined standard errors above the dip between it and any higher one. The search starts after the first bin that lies wholly above 0.1 THz, and at most the ten highest are listed.

| Energy (meV) | THz | S (fm² per meV and atom) | Standard error of S over ten batches of directions |
| --- | --- | --- | --- |
| 1.4 | 0.35 | 0.9995 | ±0.0164 |
| 4.3 | 1.05 | 0.4777 | ±0.0061 |
| 6.6 | 1.60 | 0.2779 | ±0.0025 |
| 8.2 | 1.99 | 0.1628 | ±0.0011 |
| 8.9 | 2.14 | 0.1427 | ±0.0023 |
| 10.1 | 2.45 | 0.1393 | ±0.0028 |
| 11.4 | 2.76 | 0.0713 | ±0.0012 |
| 12.4 | 3.00 | 0.0718 | ±0.0013 |
| 14.3 | 3.47 | 0.0847 | ±0.0013 |
| 15.0 | 3.62 | 0.0582 | ±0.0025 |

### Limits

As a test, six supercells were drawn from the harmonic phonons' own distribution of displacements, with zero-point motion. This is the rms force that the harmonic constants miss in them, as a share of the whole, at the first of 100, 300 and 600 K where it passes 40%. A large share need not shift an element's mean frequency much.

| T (K) | All atoms of S2 | In | I | Ho | Ra |
| --- | --- | --- | --- | --- | --- |
| 300 | 40% | 35% | 41% | 32% | 51% |

The bars cover the sampling alone. Incoherent scattering, absorption, scattering by several phonons and the modes' widths are left out, as is which Q and E an instrument can reach. For these phonons DFT's structure of S2 was relaxed afresh in PET-MAD, which changed it by 5.4% in volume and up to 0.70 Å in an atom's place. The phonons are those of the result, which can differ from the search's structure too. In S2 40% of the rms force at 300 K isn't harmonic, so its values at that temperature and above are rough. No separate long-range electric term is added to the phonons, so the splitting of longitudinal from transverse optical modes is missing at Γ and rough near it. Neutrons are strongly absorbed by natural In, and that absorption is left out.

## Local structure and the atoms' vibrations of polymorph S2

The potential here is PET-MAD (pet-mad-s v1.6.0), an open one that learned r²SCAN and covers these elements. It has no spin–orbit coupling, and no bar covers that. Ra is given a mass of 226.03, and the heat and damage of radioactive decay are left out.

Total scattering and X-ray absorption fine structure see distances between atoms, blurred by vibration. Neighbours tend to move together, so the blur is less than their separate motions would give. For two atoms joined by the unit vector d, the mean square relative displacement is σ² = d·U₁·d + d·U₂·d − 2⟨(d·u₁)(d·u₂)⟩, where U is an atom's own mean square displacement and the last term is summed over all the phonons with their phases.

### Polymorph S2

The phonons are PET-MAD's, from a supercell of 144 atoms and a mesh of 8×8×6 wave vectors. Distances are those of its static structure, with no thermal expansion.

#### Near contacts

Each row is a set of contacts that symmetry makes equal, in the first shell of its two elements. Two elements are listed if their shortest distance is within 1.25 times the larger of their nearest-neighbour distances. A shell ends at the widest gap in their distances that begins within 1.35 times the shortest. σ² is in Å². The last column is the share of the two atoms' separate motion at 300 K that their moving together removes.

| Pair | Length (Å) | In the primitive cell | σ² at 20 K | σ² at 100 K | σ² at 200 K | σ² at 300 K | σ² at 450 K | σ² at 600 K | Correlation |
| --- | --- | --- | --- | --- | --- | --- | --- | --- | --- |
| In–I | 2.708 | 1 | 0.0015 | 0.0019 | 0.0029 | 0.0041 | 0.0060 | 0.0079 | 95% |
| In–I | 2.714 | 1 | 0.0016 | 0.0019 | 0.0030 | 0.0042 | 0.0061 | 0.0080 | 94% |
| In–I | 2.733 | 1 | 0.0016 | 0.0019 | 0.0030 | 0.0042 | 0.0062 | 0.0081 | 94% |
| In–I | 2.734 | 1 | 0.0016 | 0.0019 | 0.0030 | 0.0042 | 0.0062 | 0.0081 | 94% |
| In–I | 2.738 | 1 | 0.0016 | 0.0020 | 0.0031 | 0.0043 | 0.0063 | 0.0083 | 95% |
| In–I | 2.742 | 1 | 0.0016 | 0.0020 | 0.0031 | 0.0044 | 0.0065 | 0.0085 | 95% |
| In–I | 2.744 | 1 | 0.0016 | 0.0020 | 0.0032 | 0.0045 | 0.0066 | 0.0088 | 94% |
| In–I | 2.750 | 1 | 0.0017 | 0.0021 | 0.0033 | 0.0046 | 0.0067 | 0.0089 | 94% |
| In–I | 2.752 | 1 | 0.0017 | 0.0022 | 0.0034 | 0.0048 | 0.0071 | 0.0094 | 94% |
| In–I | 2.755 | 1 | 0.0017 | 0.0022 | 0.0034 | 0.0049 | 0.0072 | 0.0095 | 94% |
| In–I | 2.759 | 1 | 0.0017 | 0.0021 | 0.0034 | 0.0048 | 0.0070 | 0.0092 | 95% |
| In–I | 2.762 | 1 | 0.0017 | 0.0022 | 0.0034 | 0.0049 | 0.0072 | 0.0095 | 95% |
| In–I | 2.789 | 1 | 0.0018 | 0.0024 | 0.0039 | 0.0056 | 0.0082 | 0.0109 | 95% |
| In–I | 2.792 | 1 | 0.0018 | 0.0024 | 0.0039 | 0.0057 | 0.0083 | 0.0110 | 95% |
| In–I | 2.798 | 1 | 0.0019 | 0.0024 | 0.0039 | 0.0056 | 0.0082 | 0.0109 | 92% |
| In–I | 2.799 | 1 | 0.0019 | 0.0024 | 0.0039 | 0.0056 | 0.0082 | 0.0109 | 92% |
| Ho–I | 2.968 | 1 | 0.0019 | 0.0028 | 0.0049 | 0.0071 | 0.0105 | 0.0139 | 88% |
| Ho–I | 2.969 | 1 | 0.0019 | 0.0028 | 0.0049 | 0.0070 | 0.0104 | 0.0138 | 88% |
| Ho–I | 3.037 | 1 | 0.0022 | 0.0036 | 0.0064 | 0.0093 | 0.0138 | 0.0184 | 88% |
| Ho–I | 3.041 | 1 | 0.0022 | 0.0037 | 0.0065 | 0.0095 | 0.0142 | 0.0188 | 88% |
| Ho–I | 3.046 | 1 | 0.0021 | 0.0035 | 0.0063 | 0.0092 | 0.0136 | 0.0180 | 84% |
| Ho–I | 3.051 | 1 | 0.0022 | 0.0037 | 0.0065 | 0.0096 | 0.0142 | 0.0189 | 82% |
| Ho–I | 3.064 | 1 | 0.0022 | 0.0037 | 0.0067 | 0.0098 | 0.0145 | 0.0193 | 82% |
| Ho–I | 3.066 | 1 | 0.0022 | 0.0038 | 0.0067 | 0.0098 | 0.0146 | 0.0194 | 81% |
| Ho–I | 3.090 | 1 | 0.0023 | 0.0038 | 0.0068 | 0.0100 | 0.0148 | 0.0196 | 81% |
| Ho–I | 3.093 | 1 | 0.0023 | 0.0039 | 0.0069 | 0.0101 | 0.0150 | 0.0200 | 81% |
| Ho–I | 3.170 | 1 | 0.0025 | 0.0047 | 0.0085 | 0.0125 | 0.0186 | 0.0247 | 85% |
| Ho–I | 3.176 | 1 | 0.0025 | 0.0046 | 0.0085 | 0.0125 | 0.0185 | 0.0247 | 84% |
| Ra–I | 3.536 | 1 | 0.0030 | 0.0066 | 0.0124 | 0.0184 | 0.0274 | 0.0365 | 73% |
| Ra–I | 3.545 | 1 | 0.0032 | 0.0075 | 0.0143 | 0.0212 | 0.0317 | 0.0422 | 71% |
| Ra–I | 3.546 | 1 | 0.0030 | 0.0067 | 0.0128 | 0.0189 | 0.0283 | 0.0376 | 73% |
| Ra–I | 3.550 | 1 | 0.0032 | 0.0076 | 0.0145 | 0.0215 | 0.0321 | 0.0427 | 70% |
| Ra–I | 3.573 | 1 | 0.0034 | 0.0085 | 0.0162 | 0.0241 | 0.0360 | 0.0479 | 70% |
| Ra–I | 3.578 | 1 | 0.0032 | 0.0076 | 0.0145 | 0.0216 | 0.0323 | 0.0430 | 65% |
| Ra–I | 3.578 | 1 | 0.0032 | 0.0077 | 0.0146 | 0.0217 | 0.0324 | 0.0431 | 67% |
| Ra–I | 3.584 | 1 | 0.0034 | 0.0086 | 0.0164 | 0.0244 | 0.0365 | 0.0485 | 75% |
| Ra–I | 3.591 | 1 | 0.0038 | 0.0098 | 0.0189 | 0.0282 | 0.0422 | 0.0561 | 67% |
| Ra–I | 3.621 | 1 | 0.0036 | 0.0093 | 0.0178 | 0.0265 | 0.0396 | 0.0527 | 70% |
| Ra–I | 3.636 | 1 | 0.0033 | 0.0079 | 0.0151 | 0.0224 | 0.0334 | 0.0445 | 60% |
| Ra–I | 3.641 | 1 | 0.0034 | 0.0084 | 0.0161 | 0.0239 | 0.0357 | 0.0476 | 57% |
| Ra–I | 3.665 | 1 | 0.0040 | 0.0108 | 0.0209 | 0.0312 | 0.0467 | 0.0622 | 74% |
| Ra–I | 3.669 | 1 | 0.0040 | 0.0108 | 0.0208 | 0.0310 | 0.0464 | 0.0618 | 73% |
| Ra–I | 3.724 | 1 | 0.0041 | 0.0115 | 0.0222 | 0.0331 | 0.0494 | 0.0659 | 67% |
| Ra–I | 3.739 | 1 | 0.0042 | 0.0119 | 0.0230 | 0.0343 | 0.0514 | 0.0684 | 64% |
| Ra–I | 3.741 | 1 | 0.0043 | 0.0121 | 0.0235 | 0.0350 | 0.0524 | 0.0697 | 66% |
| Ra–I | 3.747 | 1 | 0.0045 | 0.0131 | 0.0254 | 0.0379 | 0.0567 | 0.0755 | 65% |
| Ra–I | 3.760 | 1 | 0.0044 | 0.0128 | 0.0249 | 0.0372 | 0.0557 | 0.0742 | 53% |
| Ra–I | 3.774 | 1 | 0.0048 | 0.0143 | 0.0278 | 0.0415 | 0.0621 | 0.0827 | 52% |
| Ra–I | 3.783 | 1 | 0.0049 | 0.0148 | 0.0288 | 0.0430 | 0.0644 | 0.0858 | 56% |
| Ra–I | 3.799 | 1 | 0.0047 | 0.0141 | 0.0276 | 0.0411 | 0.0616 | 0.0820 | 40% |
| Ra–I | 3.805 | 1 | 0.0047 | 0.0144 | 0.0281 | 0.0419 | 0.0627 | 0.0836 | 39% |
| Ra–I | 3.806 | 1 | 0.0052 | 0.0161 | 0.0316 | 0.0471 | 0.0705 | 0.0940 | 54% |
| Ra–I | 3.834 | 1 | 0.0048 | 0.0143 | 0.0278 | 0.0415 | 0.0621 | 0.0827 | 48% |
| Ra–I | 3.856 | 1 | 0.0057 | 0.0183 | 0.0358 | 0.0536 | 0.0802 | 0.1069 | 52% |
| Ra–I | 3.895 | 1 | 0.0052 | 0.0166 | 0.0324 | 0.0484 | 0.0724 | 0.0965 | 43% |
| Ra–I | 3.902 | 1 | 0.0063 | 0.0211 | 0.0416 | 0.0621 | 0.0931 | 0.1240 | 48% |
| Ra–I | 3.993 | 1 | 0.0085 | 0.0322 | 0.0636 | 0.0952 | 0.1427 | 0.1902 | 19% |
| Ra–I | 4.098 | 1 | 0.0081 | 0.0302 | 0.0597 | 0.0894 | 0.1340 | 0.1785 | 20% |
| Ra–I | 4.131 | 1 | 0.0069 | 0.0244 | 0.0482 | 0.0720 | 0.1079 | 0.1438 | 26% |
| Ra–I | 4.158 | 1 | 0.0123 | 0.0510 | 0.1012 | 0.1515 | 0.2272 | 0.3028 | −8% |
| Ra–I | 4.160 | 1 | 0.0080 | 0.0300 | 0.0593 | 0.0887 | 0.1330 | 0.1772 | 21% |
| Ra–I | 4.199 | 1 | 0.0101 | 0.0400 | 0.0792 | 0.1186 | 0.1778 | 0.2370 | 2% |
| Ra–I | 4.390 | 1 | 0.0111 | 0.0455 | 0.0903 | 0.1352 | 0.2026 | 0.2701 | 4% |
| Ra–I | 4.546 | 1 | 0.0153 | 0.0664 | 0.1320 | 0.1978 | 0.2966 | 0.3954 | −13% |
| Ra–I | 4.636 | 1 | 0.0070 | 0.0263 | 0.0519 | 0.0776 | 0.1163 | 0.1550 | 22% |
| Ra–I | 4.641 | 1 | 0.0066 | 0.0244 | 0.0480 | 0.0718 | 0.1075 | 0.1433 | 24% |
| Ra–Ho | 4.365 | 1 | 0.0027 | 0.0067 | 0.0128 | 0.0190 | 0.0284 | 0.0378 | 63% |
| Ra–Ho | 4.383 | 1 | 0.0029 | 0.0076 | 0.0146 | 0.0218 | 0.0326 | 0.0434 | 59% |
| Ra–Ho | 4.399 | 1 | 0.0026 | 0.0063 | 0.0121 | 0.0180 | 0.0268 | 0.0357 | 64% |
| Ra–Ho | 4.418 | 1 | 0.0027 | 0.0068 | 0.0129 | 0.0192 | 0.0287 | 0.0382 | 62% |
| Ra–Ho | 5.078 | 1 | 0.0045 | 0.0153 | 0.0300 | 0.0448 | 0.0671 | 0.0894 | 39% |
| Ra–Ho | 5.087 | 1 | 0.0043 | 0.0143 | 0.0280 | 0.0418 | 0.0626 | 0.0834 | 40% |

Where a shell is narrow, a measurement sees its thermal σ² and the static variance of its lengths added together. By kind, and split at any gap of over 0.2 Å, these are:

| Pair | Contacts in the primitive cell | Mean length (Å) | Static variance (Å²) | Thermal σ² at 20 K (Å²) | At 300 K | Range of lengths (Å) | Range of σ² at 300 K |
| --- | --- | --- | --- | --- | --- | --- | --- |
| In–I | 16 | 2.754 | 0.0007 | 0.0017 | 0.0048 | 2.708 to 2.799 | 0.0041 to 0.0057 |
| Ho–I | 12 | 3.064 | 0.0038 | 0.0022 | 0.0097 | 2.968 to 3.176 | 0.0070 to 0.0125 |
| Ra–I | 38 | 3.853 | 0.0926 | 0.0055 | 0.0534 | 3.536 to 4.641 | 0.0184 to 0.1978 |
| Ra–Ho from 4.37 Å | 4 | 4.391 | 0.0004 | 0.0027 | 0.0195 | 4.365 to 4.418 | 0.0180 to 0.0218 |
| Ra–Ho from 5.08 Å | 2 | 5.082 | 0.0000 | 0.0044 | 0.0433 | 5.078 to 5.087 | 0.0418 to 0.0448 |

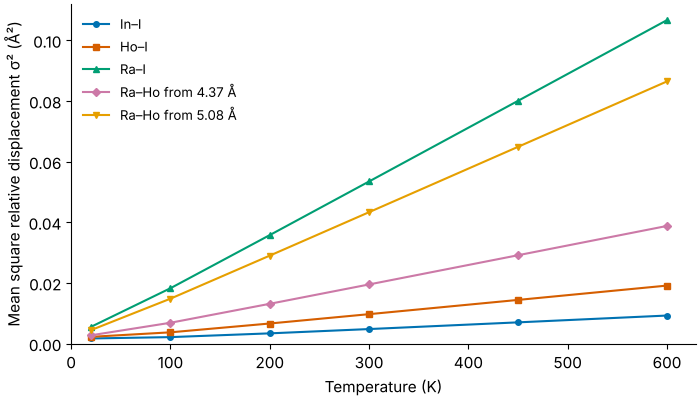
The mean σ² of each kind of near contact in S2. A stiff bond has a small value that rises slowly.

#### Pair distribution

Every pair within 13.5 Å adds a Gaussian of variance σ² at its distance. With ρᵢⱼ(r) the pairs of two elements per Å and per atom, each counted from both of its atoms, ρ the atoms per Å³ and w an element's weight, G(r) = Σ wᵢ·wⱼ·ρᵢⱼ(r)/(⟨w⟩²·r) − 4πr·ρ. Here ρ = 1/48.779. For X-rays w is taken as the atomic number, and for neutrons it is the natural element's scattering length in pymatgen's table. At 300 K, in 1/Å²:

| r (Å) | X-rays | neutrons |
| --- | --- | --- |
| 1.20 | −0.31 | −0.31 |
| 1.30 | −0.33 | −0.33 |
| 1.40 | −0.36 | −0.36 |
| 1.50 | −0.39 | −0.39 |
| 1.60 | −0.41 | −0.41 |
| 1.70 | −0.44 | −0.44 |
| 1.80 | −0.46 | −0.46 |
| 1.90 | −0.49 | −0.49 |
| 2.00 | −0.52 | −0.52 |
| 2.10 | −0.54 | −0.54 |
| 2.20 | −0.57 | −0.57 |
| 2.30 | −0.59 | −0.59 |
| 2.40 | −0.62 | −0.62 |
| 2.50 | −0.64 | −0.64 |
| 2.60 | −0.51 | −0.54 |
| 2.70 | 0.42 | 0.20 |
| 2.80 | 0.41 | 0.20 |
| 2.90 | −0.22 | −0.21 |
| 3.00 | −0.01 | 0.11 |
| 3.10 | −0.05 | 0.06 |
| 3.20 | −0.41 | −0.35 |
| 3.30 | −0.55 | −0.51 |
| 3.40 | −0.33 | −0.28 |
| 3.50 | 0.07 | 0.16 |
| 3.60 | 0.37 | 0.47 |
| 3.70 | 0.44 | 0.54 |
| 3.80 | 0.42 | 0.49 |
| 3.90 | 0.47 | 0.49 |
| 4.00 | 0.60 | 0.59 |
| 4.10 | 0.79 | 0.75 |
| 4.20 | 0.97 | 0.93 |
| 4.30 | 1.06 | 1.06 |
| 4.40 | 0.96 | 0.97 |
| 4.50 | 0.66 | 0.66 |
| 4.60 | 0.33 | 0.30 |
| 4.70 | 0.07 | 0.03 |
| 4.80 | −0.12 | −0.16 |
| 4.90 | −0.30 | −0.33 |
| 5.00 | −0.47 | −0.49 |
| 5.10 | −0.62 | −0.63 |
| 5.20 | −0.72 | −0.73 |
| 5.30 | −0.77 | −0.78 |
| 5.40 | −0.77 | −0.78 |
| 5.50 | −0.73 | −0.73 |
| 5.60 | −0.66 | −0.65 |
| 5.70 | −0.58 | −0.55 |
| 5.80 | −0.47 | −0.44 |
| 5.90 | −0.35 | −0.32 |
| 6.00 | −0.22 | −0.20 |
| 6.10 | −0.12 | −0.11 |
| 6.20 | −0.03 | −0.04 |
| 6.30 | 0.05 | 0.03 |
| 6.40 | 0.15 | 0.13 |
| 6.50 | 0.27 | 0.25 |
| 6.60 | 0.40 | 0.38 |
| 6.70 | 0.51 | 0.49 |
| 6.80 | 0.56 | 0.55 |
| 6.90 | 0.53 | 0.52 |
| 7.00 | 0.45 | 0.44 |
| 7.10 | 0.35 | 0.33 |
| 7.20 | 0.24 | 0.22 |
| 7.30 | 0.14 | 0.12 |
| 7.40 | 0.04 | 0.02 |
| 7.50 | −0.06 | −0.08 |
| 7.60 | −0.14 | −0.17 |
| 7.70 | −0.19 | −0.22 |
| 7.80 | −0.18 | −0.22 |
| 7.90 | −0.12 | −0.15 |
| 8.00 | −0.03 | −0.06 |

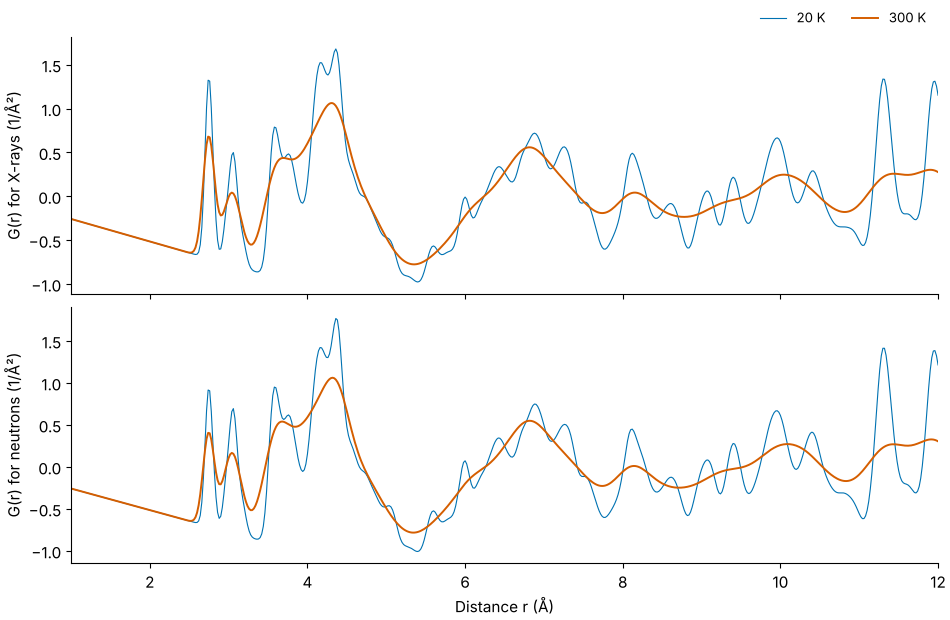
The reduced pair distribution function of S2 at 20 and 300 K, weighted for X-rays and for neutrons. The peaks' widths come from harmonic vibration alone, with no instrument's blur.

#### Kinetic energies and isotopes

An atom's kinetic energy K is half of its share of every mode's energy, and its mean force constant is its mass times its mean square angular frequency. K exceeds the classical 3kT/2 by an amount that, when hot, goes as the force constant over the mass, so among one element's sites the stiffest draws the heavy isotopes most. Modes too soft to count elsewhere are given their classical energy here. For a nominal isotope one unit heavier than the element's mean mass m, whether or not it has one, ln β = (K/kT − 3/2)/(m + 1), to first order in the mass. For the first site below at 300 K that is (40.156/25.852 − 1.5)/(114.82 + 1) = 0.46×10⁻³. Between two phases at equilibrium the difference of their 1000 ln β is the vibrational part of the fractionation, per thousand. In the heaviest elements the nucleus's size matters more.

| Element | Atoms | Nearest neighbour (Å) | K at 20 K (meV) | K at 300 K | K at 600 K | Force constant (N/m) | 1000 ln β at 300 K | At 600 K |
| --- | --- | --- | --- | --- | --- | --- | --- | --- |
| In | 1 | 2.734 | 11.267 | 40.156 | 78.251 | 127 | 0.46 | 0.12 |
| In | 1 | 2.708 | 11.345 | 40.187 | 78.267 | 130 | 0.47 | 0.12 |
| In | 1 | 2.733 | 11.278 | 40.159 | 78.252 | 127 | 0.46 | 0.12 |
| In | 1 | 2.714 | 11.367 | 40.189 | 78.268 | 130 | 0.47 | 0.12 |
| I | 1 | 2.762 | 6.387 | 39.248 | 77.792 | 48 | 0.14 | 0.04 |
| I | 1 | 2.968 | 6.387 | 39.180 | 77.758 | 41 | 0.12 | 0.03 |
| I | 1 | 3.046 | 6.060 | 39.127 | 77.731 | 35 | 0.11 | 0.03 |
| I | 1 | 3.090 | 6.413 | 39.153 | 77.744 | 38 | 0.11 | 0.03 |
| I | 1 | 3.066 | 5.648 | 39.077 | 77.706 | 30 | 0.09 | 0.02 |
| I | 1 | 2.734 | 6.359 | 39.270 | 77.803 | 50 | 0.15 | 0.04 |
| I | 1 | 2.759 | 6.418 | 39.255 | 77.796 | 48 | 0.14 | 0.04 |
| I | 1 | 2.733 | 6.312 | 39.265 | 77.801 | 49 | 0.15 | 0.04 |
| I | 1 | 2.708 | 6.182 | 39.254 | 77.796 | 48 | 0.14 | 0.04 |
| I | 1 | 3.037 | 5.804 | 39.095 | 77.715 | 32 | 0.10 | 0.02 |
| I | 1 | 2.799 | 6.789 | 39.265 | 77.801 | 49 | 0.15 | 0.04 |
| I | 1 | 2.752 | 6.533 | 39.282 | 77.810 | 51 | 0.15 | 0.04 |
| I | 1 | 2.792 | 6.815 | 39.280 | 77.808 | 51 | 0.15 | 0.04 |
| I | 1 | 2.750 | 6.160 | 39.241 | 77.789 | 47 | 0.14 | 0.04 |
| I | 1 | 3.051 | 5.995 | 39.119 | 77.727 | 34 | 0.10 | 0.03 |
| I | 1 | 2.969 | 6.410 | 39.183 | 77.759 | 41 | 0.12 | 0.03 |
| I | 1 | 3.093 | 6.415 | 39.153 | 77.744 | 38 | 0.11 | 0.03 |
| I | 1 | 3.064 | 5.630 | 39.075 | 77.705 | 30 | 0.09 | 0.02 |
| I | 1 | 2.742 | 6.523 | 39.270 | 77.804 | 50 | 0.15 | 0.04 |
| I | 1 | 2.744 | 6.140 | 39.243 | 77.790 | 47 | 0.14 | 0.04 |
| I | 1 | 2.738 | 6.533 | 39.274 | 77.806 | 50 | 0.15 | 0.04 |
| I | 1 | 2.714 | 6.211 | 39.249 | 77.793 | 48 | 0.14 | 0.04 |
| I | 1 | 3.041 | 5.765 | 39.091 | 77.713 | 32 | 0.09 | 0.02 |
| I | 1 | 2.798 | 6.854 | 39.274 | 77.805 | 50 | 0.15 | 0.04 |
| I | 1 | 2.755 | 6.564 | 39.281 | 77.809 | 51 | 0.15 | 0.04 |
| I | 1 | 2.789 | 6.767 | 39.276 | 77.806 | 50 | 0.15 | 0.04 |
| Ho | 1 | 2.968 | 8.707 | 39.527 | 77.932 | 98 | 0.17 | 0.04 |
| Ho | 1 | 2.969 | 8.659 | 39.519 | 77.928 | 97 | 0.17 | 0.04 |
| Ra | 1 | 3.546 | 4.978 | 38.991 | 77.663 | 38 | 0.04 | 0.01 |
| Ra | 1 | 3.550 | 4.671 | 38.959 | 77.647 | 33 | 0.03 | 0.01 |
| Ra | 1 | 3.545 | 4.569 | 38.949 | 77.642 | 31 | 0.03 | 0.01 |
| Ra | 1 | 3.536 | 4.946 | 38.989 | 77.661 | 38 | 0.04 | 0.01 |

### Limits

As a test, six supercells were drawn from the harmonic phonons' own distribution of displacements, with zero-point motion. This is the rms force that the harmonic constants miss in them, as a share of the whole, at the first of 100, 300 and 600 K where it passes 40%. A large share need not shift an element's mean frequency much.

| T (K) | All atoms of S2 | In | I | Ho | Ra |
| --- | --- | --- | --- | --- | --- |
| 300 | 40% | 35% | 41% | 32% | 51% |

The motion is harmonic, so the peaks are symmetric. These values have no error bar of their own. For these phonons DFT's structure of S2 was relaxed afresh in PET-MAD, which changed it by 5.4% in volume and up to 0.70 Å in an atom's place. The phonons are those of the result, which can differ from the search's structure too. In S2 40% of the rms force at 300 K isn't harmonic, so its values at that temperature and above are rough. No separate long-range electric term is added to the phonons, so the splitting of longitudinal from transverse optical modes is missing at Γ and rough near it. Neutrons are strongly absorbed by natural In, and that absorption is left out.

## Optical properties of Ra2HoIn2I13 in polymorph S2

It is one ordered structure, in space group P1.

#### Set-up

The cell has 36 atoms, and these vectors in Å, which fix the axes x, y and z and all fractional coordinates: a₁ = (11.0490, 0.0000, 0.0000); a₂ = (4.3771, 10.1706, 0.0000); a₃ = (4.2638, 2.8326, 14.8286). The 4f electrons of Ho are kept in the core, so their levels, moments and transitions are left out. The ground state is that of r²SCAN+rVV10 in VASP, at 600 eV on a 2×2×1 mesh, with 292 valence electrons.

```
       N       E                     dE             d eps       ncg     rms          rms(c)
DAV:   1    -0.108956211714E+04   -0.10896E+04   -0.10346E+01  2616   0.134E+01    0.614E+00
DAV:   2    -0.108951689862E+04    0.45219E-01   -0.80957E-01  2880   0.814E+00    0.444E+00
DAV:   3    -0.108950372862E+04    0.13170E-01   -0.23432E-01  2880   0.318E+00    0.241E+00
DAV:   4    -0.108950769181E+04   -0.39632E-02   -0.65147E-02  2880   0.212E+00    0.100E+00
DAV:   5    -0.108950863942E+04   -0.94761E-03   -0.13836E-02  2880   0.102E+00    0.733E-01
DAV:   6    -0.108950850388E+04    0.13554E-03   -0.37985E-03  2880   0.509E-01    0.394E-01
DAV:   7    -0.108950845987E+04    0.44011E-04   -0.28734E-03  2880   0.334E-01    0.296E-01
DAV:   8    -0.108950850081E+04   -0.40948E-04   -0.91192E-04  2856   0.243E-01    0.918E-02
DAV:   9    -0.108950852948E+04   -0.28664E-04   -0.27787E-04  1816   0.115E-01    0.951E-02
DAV:  10    -0.108950854109E+04   -0.11613E-04   -0.11914E-04  1368   0.743E-02    0.928E-02
DAV:  11    -0.108950854571E+04   -0.46192E-05   -0.60425E-05  1248   0.603E-02
   1 F= -.10895085E+04 E0= -.10895085E+04  d E =-.266138E-12
```

Its density was then held while many empty bands were found on other meshes. ε₂ is the sum of the squared dipoles of all the vertical transitions at each energy, integrated by tetrahedra, and ε₁ follows from it by the Kramers–Kronig relation. This treats electrons and holes as independent, so it has no excitons, no local fields and no transitions that need a phonon. These are the optical run's main settings.

```
ENCUT = 600
NBANDS = 599
ISMEAR = -5
SIGMA = 0.03
METAGGA = R2SCAN
LUSE_VDW = True
BPARAM = 11.95
CPARAM = 0.0093
ICHARG = 11
LOPTICS = True
OMEGAMAX = 120
NEDOS = 12001
CSHIFT = 1e-06
```

#### Convergence

On the 2×2×2 mesh VASP's real part begins with the static tensor:

```
  frequency dependent      REAL DIELECTRIC FUNCTION (independent particle, no local field effects) density-density
     E(ev)        X           Y           Z          XY          YZ          ZX
    0.000000    4.276157    4.310054    4.393155   -0.041816    0.017067    0.027137
```

On the 3×3×2 mesh VASP's real part begins with the static tensor:

```
  frequency dependent      REAL DIELECTRIC FUNCTION (independent particle, no local field effects) density-density
     E(ev)        X           Y           Z          XY          YZ          ZX
    0.000000    4.273758    4.309902    4.404509   -0.045005    0.016966    0.027551
```

| Mesh | Distinct points | Bands | Complete to (eV) | Least direct gap (eV) | ε₁(0) along x | Along y | Along z | Mean |
| --- | --- | --- | --- | --- | --- | --- | --- | --- |
| 2×2×2 | 8 | 608 | 23.32 | 2.515 | 4.276 | 4.310 | 4.393 | 4.327 |
| 3×3×2 | 10 | 608 | 23.34 | 2.515 | 4.274 | 4.310 | 4.404 | 4.329 |

A run is complete up to its top band's lowest level, measured from the valence top. VASP rounds the number of bands up to suit its processors, so two meshes can have unlike numbers. The finer mesh is the one used from here on. As a check, the static limit was also summed directly from the dipoles at the mesh's points, as ε = 1 + (8π e²/V) Σ w r²/ΔE, where r² is the squared dipole as a mean over x, y and z, with e² = 14.400 eV Å, V = 1666.37 Å³ and w each point's weight with its spins. That gives 4.315, against 4.329 from VASP. Up to 21 eV, where both runs are complete, this sum is 4.286 on the coarser mesh and 4.277 on the finer. The table shows how this sum and the oscillator strengths build up with the transitions' energy.

| Up to (eV) | ε₁(0) so far | Electrons' worth of strength |
| --- | --- | --- |
| 3 | 1.081 | 0.77 |
| 4 | 1.389 | 5.32 |
| 5 | 1.745 | 14.02 |
| 6 | 2.266 | 33.28 |
| 7 | 2.872 | 64.19 |
| 8 | 3.285 | 92.03 |
| 9 | 3.571 | 116.86 |
| 10 | 3.782 | 139.76 |
| 12 | 3.999 | 170.79 |
| 14 | 4.108 | 192.68 |
| 16 | 4.177 | 211.45 |
| 18 | 4.245 | 234.72 |
| 20 | 4.269 | 245.23 |
| 22 | 4.283 | 252.77 |
| 24 | 4.291 | 257.82 |
| 26 | 4.295 | 260.66 |
| 28 | 4.298 | 263.67 |
| 30 | 4.306 | 271.81 |
| all | 4.315 | 283.92 |

A complete set of bands would give about the cell's 292 electrons, so 8 are missing, all in transitions above 23.34 eV. One electron's strength at the energy ΔE adds (4π e² ħ²/mV)/ΔE² = 0.83 eV²/ΔE² to the static permittivity. So the permittivity here is too low, by at most 8 × 0.83/23.34² = 0.01, and by less as far as those transitions lie higher.

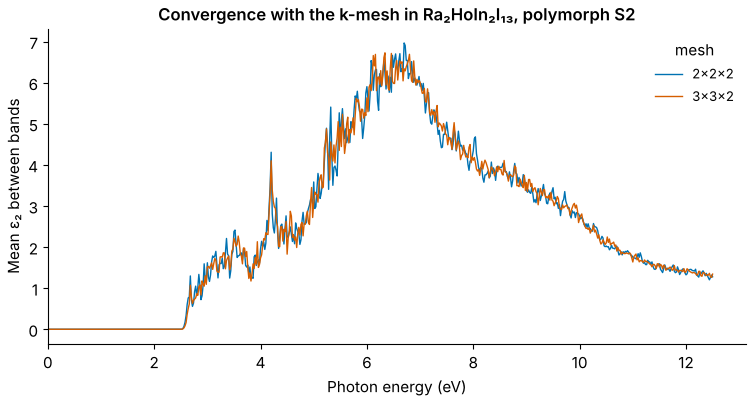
The mean ε₂ of transitions between bands on each k-mesh, as calculated, with no shift and no further smoothing.

#### The gap

The band edges were sought on the finer mesh and in a further run at the held density, at Γ and at the band edges' own points. These are VASP's levels in eV round the gap, where the edges and the least direct gap lie.

```
 k-point     1 :       0.0000    0.0000    0.0000
  band No.  band energies     occupation
    145       1.0457      2.00000
    146       1.0763      2.00000
    147       3.5913      0.00000
    148       3.7413      0.00000
```

So r²SCAN+rVV10 has the valence top at Γ and the conduction bottom at Γ, and its gap is 3.5913 − 1.0763 = 2.515 eV. The least direct gap is 2.515 eV, at Γ.

A semilocal functional tends to make gaps too narrow, so the levels were calculated again in the hybrid HSE06. A gap needs fewer k-points than a spectrum does. It was run at 500 eV on a 2×2×1 mesh, with the band edges' own points added at no weight where the mesh lacks them. r²SCAN was run first with the same settings and no rVV10, to give the starting orbitals and a gap to compare with.

```
 k-point     1 :       0.0000    0.0000    0.0000
  band No.  band energies     occupation
    145       1.0520      2.00000
    146       1.0828      2.00000
    147       3.6132      0.00000
    148       3.7578      0.00000
```

Its gap is 3.6132 − 1.0828 = 2.530 eV, and its least direct gap among these few points 2.530 eV. The hybrid then took these settings and cycles.

```
ENCUT = 500
NBANDS = 168
GGA = PE
LHFCALC = True
HFSCREEN = 0.20787
PRECFOCK = Fast
```

```
       N       E                     dE             d eps       ncg     rms          rms(c)
DAV:   1    -0.124830157183E+03   -0.12483E+03   -0.51305E+00  2496   0.154E+01    0.270E+00
DAV:   2    -0.124894569643E+03   -0.64412E-01   -0.51777E-01  2688   0.631E+00    0.207E+00
DAV:   3    -0.124898456689E+03   -0.38870E-02   -0.83374E-02  2688   0.267E+00    0.162E+00
DAV:   4    -0.124897762192E+03    0.69450E-03   -0.22164E-02  1584   0.142E+00    0.123E+00
DAV:   5    -0.124897182805E+03    0.57939E-03   -0.11366E-02  1760   0.801E-01    0.943E-01
DAV:   6    -0.124896807131E+03    0.37567E-03   -0.37124E-03  1376   0.799E-01    0.709E-01
DAV:   7    -0.124896569092E+03    0.23804E-03   -0.21773E-03  1032   0.450E-01
   1 F= -.12489657E+03 E0= -.12489657E+03  d E =-.118922E-19
```

These are its levels at every point that was run.

```
 k-point     1 :       0.0000    0.0000    0.0000
  band No.  band energies     occupation
    145       0.6843      2.00000
    146       0.7135      2.00000
    147       3.7793      0.00000
    148       3.9709      0.00000
 k-point     2 :       0.5000    0.0000    0.0000
  band No.  band energies     occupation
    145       0.6250      2.00000
    146       0.6596      2.00000
    147       3.8996      0.00000
    148       3.9760      0.00000
 k-point     3 :       0.0000    0.5000    0.0000
  band No.  band energies     occupation
    145       0.6241      2.00000
    146       0.6837      2.00000
    147       3.9003      0.00000
    148       3.9782      0.00000
 k-point     4 :       0.5000    0.5000    0.0000
  band No.  band energies     occupation
    145       0.6195      2.00000
    146       0.6437      2.00000
    147       3.8789      0.00000
    148       3.9405      0.00000
```

The valence top lies at Γ and the conduction bottom at Γ, so the gap is 3.7793 − 0.7135 = 3.066 eV. Among these points the least direct gap is 3.066 eV, at Γ. At the same settings the hybrid thus changes the gap by +0.535 eV. Those settings, with no rVV10, a lower cutoff and fewer points, take the gap from r²SCAN+rVV10's 2.515 to 2.530 eV, which no error bar here covers. Against the gap of the spectrum's own bands, HSE06's lies 3.0658 − 2.5150 = 0.5508 eV higher. Moving all their empty levels up by that puts their least direct gap at 2.515 + 0.551 = 3.07 eV.

For an error bar both were run again on a 1×1×1 mesh. First r²SCAN, then HSE06:

```
 k-point     1 :       0.0000    0.0000    0.0000
  band No.  band energies     occupation
    145       1.0459      2.00000
    146       1.0761      2.00000
    147       3.6147      0.00000
    148       3.7570      0.00000
```

```
 k-point     1 :       0.0000    0.0000    0.0000
  band No.  band energies     occupation
    145       0.6715      2.00000
    146       0.7005      2.00000
    147       3.7895      0.00000
    148       3.9772      0.00000
```

Here the gaps are 3.6147 − 1.0761 = 2.539 eV and 3.7895 − 0.7005 = 3.089 eV, so the hybrid's change is +0.550 eV. HSE06's gaps on the two meshes differ by |3.0658 − 3.0890| = 0.0232 eV.

Heavy atoms' orbitals make up part of the band edges, so r²SCAN was also run with spinors and spin–orbit coupling, self-consistently on a 2×2×1 mesh with the band edges' own points added. Without the coupling it gave edges that are already printed above. These are the edges with it, where each level holds one electron.

```
 k-point     1 :       0.0000    0.0000    0.0000
  band No.  band energies     occupation
    289       1.2581      1.00000
    290       1.2581      1.00000
    291       1.3078      1.00000
    292       1.3078      1.00000
    293       3.6349      0.00000
    294       3.6349      0.00000
    295       3.7825      0.00000
    296       3.7825      0.00000
```

The gap goes from 3.6132 − 1.0828 = 2.530 eV to 3.6349 − 1.3078 = 2.327 eV, a change of -0.203 eV. Added to HSE06's gap, that gives 2.86 eV. The spectrum below leaves the coupling out.

#### Which transitions are allowed

A transition's oscillator strength along an axis is f = ΔE |r|² / (ħ²/2m), with r the dipole between its two states, read from VASP's file WAVEDER. It is added up over degenerate levels, for one spin. ħ²/2m is 3.810 eV Å². Here and below, physical constants are CODATA's. V1 is the highest filled band and C1 the lowest empty one. Here a transition counts as allowed if f reaches 0.05 along some axis, as forbidden if it stays under 0.001, and as weak in between. These are the lowest at the points of the further run, among those from at most the 11 highest filled bands to at most the 7 lowest empty ones, with r²SCAN+rVV10's own energies.

At Γ:

| ΔE (eV) | From | To | r² along x, y, z (Å²) | f along x | f along y | f along z | Kind |
| --- | --- | --- | --- | --- | --- | --- | --- |
| 2.515 | V1 (I p 97%) | C1 (In s 48% and I p 38%) | 0.4347, 0.0165, 0.0009 | 0.2870 | 0.0109 | 0.0006 | allowed |
| 2.546 | V2 (I p 97%) | C1 (In s 48% and I p 38%) | 0.3805, 0.4703, 0.0049 | 0.2542 | 0.3142 | 0.0033 | allowed |
| 2.588 | V3 (I p 96%) | C1 (In s 48% and I p 38%) | 0.0752, 0.0328, 0.1558 | 0.0511 | 0.0223 | 0.1058 | allowed |
| 2.652 | V4 (I p 94%) | C1 (In s 48% and I p 38%) | 0.2089, 0.4934, 0.0000 | 0.1454 | 0.3435 | 0.0000 | allowed |
| 2.665 | V1 (I p 97%) | C2 (In s 50% and I p 42%) | 0.0530, 0.0048, 0.0022 | 0.0371 | 0.0034 | 0.0015 | weak |
| 2.696 | V2 (I p 97%) | C2 (In s 50% and I p 42%) | 0.0015, 0.0192, 0.0014 | 0.0011 | 0.0136 | 0.0010 | weak |
| 2.738 | V3 (I p 96%) | C2 (In s 50% and I p 42%) | 0.0114, 0.0277, 0.0001 | 0.0082 | 0.0199 | 0.0001 | weak |
| 2.741 | V5 (I p 96%) | C1 (In s 48% and I p 38%) | 0.2950, 0.1354, 0.0454 | 0.2123 | 0.0974 | 0.0326 | allowed |
| 2.770 | V1 (I p 97%) | C3 (In s 47% and I p 41%) | 0.0108, 0.0022, 0.0107 | 0.0079 | 0.0016 | 0.0078 | weak |
| 2.786 | V6 (I p 94%) | C1 (In s 48% and I p 38%) | 0.0053, 0.0002, 0.1447 | 0.0039 | 0.0001 | 0.1058 | allowed |
| 2.795 | V7 (I p 96%) | C1 (In s 48% and I p 38%) | 0.0012, 0.0120, 0.0191 | 0.0009 | 0.0088 | 0.0140 | weak |
| 2.801 | V1 (I p 97%) | C4 (In s 49% and I p 41%) | 0.0009, 0.0026, 0.0016 | 0.0007 | 0.0019 | 0.0012 | weak |

The lowest transition, at Γ, goes from I p 97% to In s 48% and I p 38%. It is allowed, with f = 0.287 along x.

#### The spectrum

These are rows of VASP's imaginary part, every 0.1 eV and then every 0.5, on the 3×3×2 mesh, from just under the gap, before any shift.

```
  frequency dependent IMAGINARY DIELECTRIC FUNCTION (independent particle, no local field effects) density-density
     E(ev)      X         Y         Z        XY        YZ        ZX
    2.300000    0.000000    0.000000    0.000000    0.000000    0.000000    0.000000
    2.400000    0.000000    0.000000    0.000000    0.000000    0.000000    0.000000
    2.500000    0.000000    0.000000    0.000000    0.000000    0.000000    0.000000
    2.600000    0.338383    0.123495    0.023040    0.045013    0.000606   -0.005132
    2.700000    0.918044    0.720894    0.599727    0.106740    0.104773    0.293365
    2.800000    1.220564    1.083196    0.431438   -0.090980   -0.099727   -0.201157
    2.900000    1.472559    1.209323    1.286427    0.224521   -0.178138   -0.206087
    3.000000    1.207652    1.049703    2.407541    0.119887    0.142845    0.440631
    3.100000    1.340744    1.608099    1.982865   -0.220313    0.311194    0.366462
    3.200000    1.142201    1.260936    1.776655    0.046494   -0.085701    0.076821
    3.300000    1.886874    1.835454    1.952420    0.217926   -0.042945    0.016660
    3.400000    1.954889    1.769780    1.915124    0.344176   -0.229158   -0.094854
    3.500000    1.714946    1.645635    2.932841   -0.004076    0.016685   -0.111807
    3.600000    1.626434    1.947558    2.853206   -0.548201   -0.303833   -0.280761
    3.700000    1.526103    1.609551    2.749402   -0.074279   -0.327138   -0.237773
    3.800000    1.295076    1.646273    1.717517   -0.349613   -0.177745   -0.158152
    3.900000    1.484348    1.772489    2.143729   -0.389563    0.166670    0.229548
    4.000000    1.481633    1.888005    1.926859   -0.475113    0.158227    0.263941
    4.100000    1.934300    2.101435    4.372201    0.178029    0.530040    1.305148
    4.200000    4.098834    6.428050    2.391279   -1.871704    0.498999    0.203045
    4.300000    2.561423    2.526520    1.864991    0.069978    0.074689    0.096778
    4.400000    2.181882    2.762795    2.505165   -0.512523   -0.072593   -0.054069
    4.500000    1.543128    1.946327    1.379104   -0.467263    0.102909    0.113608
    4.600000    2.049595    2.209133    2.336707   -0.522868   -0.055274    0.058989
    4.700000    2.075441    2.161924    2.366025   -0.300613    0.080936    0.067494
    4.800000    1.644600    1.826775    2.490410   -0.144821   -0.258791   -0.227273
    4.900000    2.246552    2.362551    2.651418   -0.102096   -0.214541   -0.320415
    5.000000    3.104266    3.316978    2.979956    0.158531    0.073391   -0.031204
    5.100000    3.649699    3.594888    3.481542   -0.018892   -0.073086   -0.316935
    5.200000    4.349981    4.066405    5.210377    0.247021    0.383955    0.464596
    5.300000    3.064229    3.041381    4.238084   -0.245734    0.154491    0.227817
    5.400000    3.760149    3.725460    4.276825    0.165284    0.050097    0.104640
    5.500000    4.990243    6.060764    5.288789   -0.727461    0.666989    0.865846
    5.600000    4.732963    4.624803    4.696264    0.122334    0.082802    0.036397
    5.700000    5.044052    4.329412    4.144933    0.955920    0.249959    0.363177
    5.800000    6.261542    6.370382    5.134894   -0.078856   -0.027729    0.459695
    5.900000    5.812596    5.510215    5.202636    0.447744    0.408053    0.450992
    6.000000    6.120874    5.921364    5.736042    0.837368    0.214195    0.249332
    6.100000    5.877682    5.413192    6.191601    1.046991    0.253825    0.261355
    6.200000    6.565211    6.377970    5.829449    0.298301    0.196523    0.329480
    6.300000    6.425172    6.462607    5.507486   -0.261818   -0.282910   -0.274547
    6.400000    5.695640    5.677675    5.738591    0.072157   -0.438210   -0.609903
    6.500000    5.917267    5.724225    5.654108    0.127726    0.087529    0.207228
    6.600000    5.906037    6.063318    6.394928   -0.626250   -0.152169   -0.117264
    6.700000    5.874751    5.993139    6.969205   -0.083200    0.169659    0.200376
    6.800000    6.839520    7.145565    6.396621   -0.011234    0.135591   -0.083899
    6.900000    6.017487    6.226577    6.146222   -0.453521    0.086219   -0.149805
    7.000000    5.825026    5.858531    6.010996   -0.223743   -0.152361   -0.196302
    7.100000    5.590925    5.234923    5.477323    0.017821    0.061547    0.130998
    7.200000    5.398218    5.641684    4.656941   -0.061071   -0.130978   -0.281576
    7.300000    5.559826    5.644628    4.580342   -0.189253    0.084854    0.096580
    7.400000    4.949798    4.969056    4.516678   -0.115541   -0.080660   -0.152624
    7.500000    4.804977    4.931402    4.354605   -0.075331   -0.065466    0.092789
    7.600000    4.519828    4.334799    3.962204   -0.076975    0.010305    0.157111
    7.700000    4.441345    5.076802    4.132793   -0.618640    0.035155    0.229970
    7.800000    4.381628    4.247293    3.845811    0.074454    0.092602    0.311163
    7.900000    4.034570    4.161486    4.382633   -0.132716   -0.155232   -0.018627
    8.000000    3.963724    3.962522    4.113621    0.159528   -0.005923   -0.069472
    8.100000    3.727387    3.976154    4.158311   -0.307024    0.066371   -0.182629
    8.200000    3.693868    4.049265    4.432879   -0.409334    0.070530    0.177051
    8.300000    3.381311    3.728179    3.701198   -0.358410    0.104403    0.125955
    8.400000    3.682537    3.770975    3.744111   -0.154840    0.104418    0.246625
    8.500000    3.754806    3.677025    3.997883   -0.025605    0.031051    0.055881
    8.600000    3.624186    3.699794    3.971572    0.051545   -0.036077   -0.186396
    8.700000    3.769134    3.495340    4.251610    0.061716    0.030459    0.177003
    8.800000    3.845735    4.017441    4.043387   -0.127159    0.069508   -0.132048
    8.900000    3.523531    3.642297    3.771840    0.013661    0.016643    0.065992
    9.000000    3.889381    3.427309    4.204429    0.296917   -0.254256   -0.375449
    9.100000    3.989739    3.552017    3.937169    0.396864   -0.353075   -0.476259
    9.200000    3.317171    3.253513    3.577949    0.099298   -0.096584   -0.238667
    9.300000    3.234139    3.111152    3.288414    0.199866   -0.056708   -0.001485
    9.400000    3.393758    3.237198    3.021228    0.129079   -0.034778   -0.013469
    9.500000    3.216736    3.209615    2.954862    0.165128    0.018918   -0.014876
    9.600000    3.259930    3.083912    3.232905    0.076313   -0.114038   -0.214825
    9.700000    2.997055    2.938270    2.829414    0.132620   -0.056823   -0.096013
    9.800000    3.143431    3.021610    2.874935    0.118825    0.039800    0.031069
    9.900000    3.171748    3.109199    3.018414    0.095506   -0.044317    0.061985
   10.000000    2.893221    2.724617    2.679279    0.014514    0.034353   -0.012511
   10.100000    2.540259    2.550127    2.401725   -0.006785   -0.095248   -0.153403
   10.200000    2.175526    2.277876    2.384145    0.005899    0.022343    0.017885
   10.300000    2.405260    2.365897    2.343862   -0.110533   -0.002524    0.000724
   10.400000    2.118456    2.056396    2.151125    0.080745   -0.029647   -0.022465
   10.500000    2.227520    2.075521    2.034586    0.071447   -0.068311   -0.019753
   10.600000    2.094807    2.086487    2.045642    0.157218   -0.031813   -0.078122
   10.700000    1.861124    1.840895    1.809044    0.030591   -0.041855   -0.025795
   10.800000    1.877791    1.913211    1.728508    0.009103    0.052107    0.067721
   10.900000    1.831062    1.868078    1.886794   -0.055523    0.042696    0.098539
   11.000000    1.668852    1.597271    1.582313    0.077034   -0.026532   -0.055194
   11.100000    1.755420    1.631430    1.751381    0.161005    0.089326    0.133154
   11.200000    1.681238    1.642199    1.785391    0.098979   -0.015470   -0.032961
   11.300000    1.614948    1.555730    1.645331   -0.050961   -0.018360   -0.009327
   11.400000    1.544279    1.518056    1.618170    0.065687    0.029778    0.038981
   11.500000    1.489928    1.408605    1.646387    0.057551    0.020951    0.073375
   11.600000    1.459138    1.446343    1.570877    0.042326   -0.021426   -0.054114
   11.700000    1.496278    1.455625    1.622771    0.085852   -0.001299    0.039964
   11.800000    1.465566    1.427840    1.420425    0.045681   -0.052688   -0.039881
   11.900000    1.487469    1.357488    1.469625    0.149813    0.059331    0.078721
   12.000000    1.366410    1.328215    1.477214    0.072684    0.020722   -0.006472
   12.100000    1.435322    1.366188    1.396655    0.094406   -0.057033   -0.094304
   12.200000    1.271468    1.304910    1.275323    0.022004   -0.012345   -0.017825
   12.300000    1.369645    1.243034    1.189781    0.114691   -0.001177   -0.025947
   12.400000    1.251734    1.278117    1.380787   -0.003615   -0.008930   -0.005396
   12.500000    1.431192    1.431320    1.212541    0.014622    0.051777    0.077202
   13.000000    1.100550    1.140210    1.130788   -0.022658   -0.024268   -0.019401
   13.500000    0.905411    0.950553    1.004597    0.024893    0.018129    0.006019
   14.000000    0.775752    0.740776    0.805404    0.043283   -0.021127   -0.018690
   14.500000    0.726522    0.778823    0.745718   -0.034549    0.006063   -0.035404
   15.000000    0.614183    0.587933    0.581033    0.025468    0.005882    0.011890
   15.500000    0.940119    0.919585    0.844979   -0.045664   -0.069068   -0.119947
   16.000000    1.012478    1.041749    0.892465    0.022717   -0.003905   -0.059354
   16.500000    1.005323    1.105665    1.048110   -0.120112   -0.030510   -0.092202
   17.000000    1.568757    1.250070    1.025377    0.152890   -0.010287    0.067129
   17.500000    0.669758    0.705368    0.670756    0.006446    0.036967    0.074098
   18.000000    0.465547    0.466121    0.436922   -0.009499   -0.002831   -0.015855
   18.500000    0.372450    0.376223    0.360831   -0.004502    0.004522    0.010530
   19.000000    0.302236    0.293381    0.359461    0.001510    0.000203    0.007631
   19.500000    0.328344    0.310801    0.338974   -0.004999   -0.001282   -0.002143
   20.000000    0.333269    0.327940    0.312547    0.015879   -0.004945    0.002553
   20.500000    0.275928    0.274509    0.273844    0.006556   -0.006403   -0.008633
   21.000000    0.224738    0.218670    0.228527    0.000760   -0.003324   -0.017448
   21.500000    0.196119    0.187061    0.201333    0.006881    0.000921    0.005167
   22.000000    0.215588    0.196468    0.177278    0.001065   -0.001864   -0.001360
   22.500000    0.171648    0.174040    0.186671   -0.010999   -0.007528   -0.002072
   23.000000    0.151530    0.156098    0.152429    0.001217   -0.001602   -0.006420
```

Every transition under 30 eV was moved up by the 0.551 eV that brings the gap to HSE06's, with its dipole kept, and ε₁ was found again. That takes the mean static permittivity from 4.33 to 4.06, with principal values from 3.98 to 4.13.

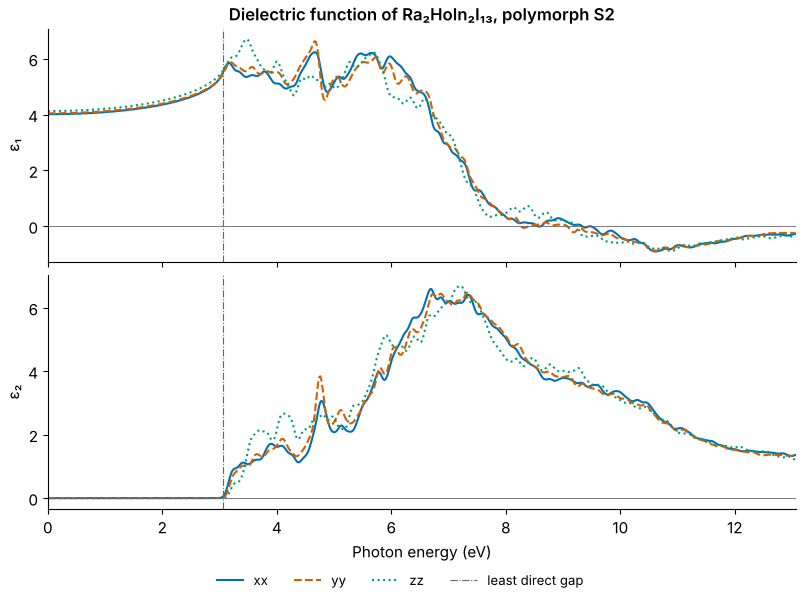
The real (top) and imaginary (bottom) diagonal parts of the dielectric tensor from independent transitions in r²SCAN+rVV10, moved up by 0.55 eV to HSE06's gap, smoothed by 0.05 eV.

The table gives the tensor that results, in the axes above, each value as a mean over 0.02 eV. The complex index is n + ik = √ε, the absorption coefficient is α = 4πk/λ, and the reflectance face on is |(√ε − 1)/(√ε + 1)|². In the table n, k and α are those of the mean of the tensor's diagonal, and R is the mean over its three principal polarisations.

| Energy (eV) | ε₁ xx | ε₁ yy | ε₁ zz | ε₁ xy | ε₁ xz | ε₁ yz | ε₂ xx | ε₂ yy | ε₂ zz | ε₂ xy | ε₂ xz | ε₂ yz | n | k | α (1/µm) | R (%) |
| --- | --- | --- | --- | --- | --- | --- | --- | --- | --- | --- | --- | --- | --- | --- | --- | --- |
| 0.0 | 4.01 | 4.04 | 4.13 | -0.04 | 0.02 | 0.02 | 0.00 | 0.00 | 0.00 | 0.00 | 0.00 | 0.00 | 2.015 | 0.000 | 0.00 | 11.3 |
| 0.5 | 4.03 | 4.06 | 4.14 | -0.04 | 0.02 | 0.02 | 0.00 | 0.00 | 0.00 | 0.00 | 0.00 | 0.00 | 2.020 | 0.000 | 0.00 | 11.4 |
| 1.0 | 4.09 | 4.12 | 4.21 | -0.04 | 0.03 | 0.02 | 0.00 | 0.00 | 0.00 | 0.00 | 0.00 | 0.00 | 2.034 | 0.000 | 0.00 | 11.6 |
| 1.5 | 4.19 | 4.22 | 4.32 | -0.04 | 0.03 | 0.02 | 0.00 | 0.00 | 0.00 | 0.00 | 0.00 | 0.00 | 2.060 | 0.000 | 0.00 | 12.0 |
| 2.0 | 4.35 | 4.39 | 4.50 | -0.05 | 0.03 | 0.02 | 0.00 | 0.00 | 0.00 | 0.00 | 0.00 | 0.00 | 2.101 | 0.000 | 0.00 | 12.6 |
| 2.1 | 4.40 | 4.43 | 4.55 | -0.05 | 0.03 | 0.02 | 0.00 | 0.00 | 0.00 | 0.00 | 0.00 | 0.00 | 2.112 | 0.000 | 0.00 | 12.8 |
| 2.2 | 4.45 | 4.48 | 4.60 | -0.05 | 0.03 | 0.02 | 0.00 | 0.00 | 0.00 | 0.00 | 0.00 | 0.00 | 2.124 | 0.000 | 0.00 | 12.9 |
| 2.3 | 4.50 | 4.54 | 4.66 | -0.05 | 0.03 | 0.02 | 0.00 | 0.00 | 0.00 | 0.00 | 0.00 | 0.00 | 2.137 | 0.000 | 0.00 | 13.1 |
| 2.4 | 4.56 | 4.60 | 4.72 | -0.05 | 0.03 | 0.02 | 0.00 | 0.00 | 0.00 | 0.00 | 0.00 | 0.00 | 2.151 | 0.000 | 0.00 | 13.3 |
| 2.5 | 4.63 | 4.67 | 4.80 | -0.05 | 0.03 | 0.02 | 0.00 | 0.00 | 0.00 | 0.00 | 0.00 | 0.00 | 2.168 | 0.000 | 0.00 | 13.6 |
| 2.6 | 4.71 | 4.74 | 4.88 | -0.05 | 0.04 | 0.02 | 0.00 | 0.00 | 0.00 | 0.00 | 0.00 | 0.00 | 2.186 | 0.000 | 0.00 | 13.9 |
| 2.7 | 4.80 | 4.84 | 4.98 | -0.05 | 0.04 | 0.02 | 0.00 | 0.00 | 0.00 | 0.00 | 0.00 | 0.00 | 2.207 | 0.000 | 0.00 | 14.2 |
| 2.8 | 4.92 | 4.94 | 5.09 | -0.05 | 0.04 | 0.02 | 0.00 | 0.00 | 0.00 | 0.00 | 0.00 | 0.00 | 2.233 | 0.000 | 0.00 | 14.5 |
| 2.9 | 5.06 | 5.08 | 5.23 | -0.04 | 0.04 | 0.03 | 0.00 | 0.00 | 0.00 | 0.00 | 0.00 | 0.00 | 2.263 | 0.000 | 0.00 | 15.0 |
| 3.0 | 5.26 | 5.26 | 5.41 | -0.03 | 0.05 | 0.03 | 0.00 | 0.00 | 0.00 | 0.00 | 0.00 | 0.00 | 2.305 | 0.000 | 0.00 | 15.6 |
| 3.1 | 5.69 | 5.58 | 5.67 | 0.01 | 0.06 | 0.04 | 0.05 | 0.01 | 0.00 | 0.00 | 0.00 | 0.00 | 2.376 | 0.004 | 0.14 | 16.6 |
| 3.2 | 5.92 | 6.06 | 6.21 | 0.06 | 0.10 | 0.09 | 0.82 | 0.62 | 0.23 | 0.33 | 0.06 | 0.04 | 2.465 | 0.113 | 3.66 | 18.0 |
| 3.3 | 5.57 | 5.75 | 6.04 | -0.21 | -0.09 | -0.02 | 0.84 | 0.83 | 0.48 | -0.08 | -0.12 | -0.04 | 2.410 | 0.149 | 4.98 | 17.3 |
| 3.4 | 5.38 | 5.60 | 6.52 | -0.02 | 0.10 | 0.00 | 1.30 | 1.14 | 0.72 | 0.17 | -0.10 | 0.00 | 2.425 | 0.217 | 7.48 | 17.7 |
| 3.5 | 5.34 | 5.51 | 6.83 | -0.30 | 0.40 | 0.20 | 1.01 | 0.90 | 1.59 | 0.04 | 0.14 | -0.03 | 2.439 | 0.239 | 8.47 | 17.8 |
| 3.6 | 5.43 | 5.81 | 5.98 | -0.29 | -0.02 | 0.07 | 1.19 | 1.41 | 1.95 | -0.18 | 0.11 | 0.23 | 2.416 | 0.313 | 11.43 | 17.9 |
| 3.7 | 5.32 | 5.45 | 5.69 | 0.08 | 0.13 | -0.03 | 1.25 | 1.39 | 2.48 | -0.12 | 0.45 | 0.38 | 2.369 | 0.360 | 13.49 | 17.6 |
| 3.8 | 5.53 | 5.63 | 5.81 | -0.14 | -0.06 | 0.02 | 1.52 | 1.27 | 2.49 | 0.10 | -0.06 | 0.02 | 2.407 | 0.366 | 14.09 | 18.1 |
| 3.9 | 5.25 | 5.44 | 5.51 | -0.04 | -0.32 | -0.34 | 1.65 | 1.35 | 1.68 | 0.06 | -0.18 | -0.15 | 2.347 | 0.333 | 13.16 | 17.0 |
| 4.0 | 5.15 | 5.56 | 6.37 | -0.44 | -0.11 | -0.06 | 1.44 | 1.64 | 2.05 | -0.13 | -0.31 | -0.19 | 2.413 | 0.355 | 14.38 | 17.9 |
| 4.1 | 5.05 | 5.34 | 5.45 | -0.38 | 0.02 | -0.08 | 1.61 | 1.97 | 2.54 | -0.05 | 0.04 | 0.07 | 2.338 | 0.436 | 18.14 | 17.5 |
| 4.2 | 4.96 | 5.10 | 5.06 | -0.09 | 0.07 | -0.02 | 1.29 | 1.45 | 2.34 | -0.23 | 0.00 | -0.15 | 2.276 | 0.372 | 15.83 | 16.3 |
| 4.3 | 4.87 | 5.12 | 4.38 | -0.33 | 0.24 | 0.19 | 1.40 | 1.33 | 2.42 | -0.02 | -0.49 | -0.17 | 2.222 | 0.386 | 16.83 | 15.9 |
| 4.4 | 5.55 | 5.77 | 5.39 | -0.31 | 0.41 | 0.29 | 1.04 | 1.39 | 1.96 | -0.35 | -0.22 | -0.20 | 2.380 | 0.307 | 13.69 | 17.4 |
| 4.5 | 5.69 | 6.04 | 4.79 | -0.33 | 0.38 | 0.25 | 1.28 | 1.56 | 2.69 | -0.25 | 0.14 | 0.03 | 2.378 | 0.387 | 17.66 | 17.9 |
| 4.6 | 6.37 | 6.18 | 5.56 | -0.12 | 0.35 | 0.18 | 1.76 | 2.09 | 2.47 | -0.30 | 0.43 | 0.23 | 2.493 | 0.423 | 19.72 | 19.5 |
| 4.7 | 6.42 | 7.27 | 5.26 | -0.72 | -0.13 | -0.03 | 2.29 | 3.04 | 2.27 | -0.77 | 0.21 | 0.03 | 2.562 | 0.495 | 23.56 | 20.6 |
| 4.8 | 5.08 | 4.12 | 5.25 | 0.66 | -0.04 | 0.10 | 3.17 | 3.08 | 2.90 | -0.32 | 0.57 | 0.46 | 2.293 | 0.665 | 32.35 | 19.0 |
| 4.9 | 4.71 | 4.87 | 5.17 | -0.15 | -0.18 | -0.09 | 2.11 | 1.92 | 2.01 | -0.01 | -0.27 | -0.24 | 2.261 | 0.445 | 22.12 | 16.5 |
| 5.0 | 5.19 | 5.48 | 4.91 | -0.21 | 0.12 | 0.15 | 2.12 | 2.42 | 2.67 | -0.33 | -0.03 | 0.06 | 2.336 | 0.515 | 26.08 | 18.0 |
| 5.1 | 5.66 | 5.67 | 5.14 | 0.04 | -0.21 | -0.12 | 2.44 | 3.27 | 2.11 | -0.74 | 0.04 | 0.05 | 2.406 | 0.542 | 28.01 | 19.2 |
| 5.2 | 5.27 | 4.97 | 5.48 | 0.38 | -0.03 | -0.01 | 2.09 | 2.57 | 1.95 | -0.29 | 0.09 | 0.10 | 2.337 | 0.472 | 24.86 | 17.8 |
| 5.3 | 5.55 | 5.42 | 6.02 | 0.29 | -0.24 | -0.12 | 1.93 | 2.34 | 2.96 | -0.36 | -0.02 | 0.02 | 2.431 | 0.496 | 26.64 | 19.1 |
| 5.4 | 6.19 | 5.73 | 5.77 | 0.50 | -0.03 | 0.00 | 2.40 | 2.67 | 2.87 | -0.33 | -0.20 | -0.12 | 2.486 | 0.532 | 29.14 | 20.1 |
| 5.5 | 6.24 | 6.10 | 5.87 | 0.31 | 0.37 | 0.23 | 3.28 | 3.13 | 3.36 | 0.05 | 0.00 | -0.01 | 2.545 | 0.640 | 35.67 | 21.6 |
| 5.6 | 6.18 | 5.74 | 5.90 | 0.22 | -0.04 | 0.06 | 3.04 | 3.09 | 3.72 | -0.17 | 0.04 | -0.01 | 2.522 | 0.651 | 36.92 | 21.4 |
| 5.7 | 6.03 | 5.81 | 6.08 | 0.25 | 0.46 | 0.22 | 3.52 | 3.22 | 4.09 | 0.32 | 0.30 | 0.08 | 2.544 | 0.709 | 40.97 | 22.1 |
| 5.8 | 5.36 | 5.53 | 5.52 | 0.03 | 0.25 | 0.15 | 4.23 | 4.86 | 4.73 | -0.40 | 0.30 | 0.15 | 2.512 | 0.917 | 53.93 | 23.7 |
| 5.9 | 5.80 | 5.60 | 5.08 | 0.41 | -0.02 | -0.05 | 3.51 | 3.82 | 5.23 | -0.13 | 0.24 | 0.18 | 2.490 | 0.841 | 50.27 | 22.9 |
| 6.0 | 6.10 | 5.99 | 4.54 | 0.25 | 0.37 | 0.27 | 4.60 | 4.91 | 5.00 | -0.61 | 0.51 | 0.37 | 2.540 | 0.952 | 57.90 | 24.4 |
| 6.1 | 5.68 | 4.83 | 4.55 | 0.80 | -0.44 | -0.21 | 5.12 | 4.98 | 4.97 | -0.05 | 0.32 | 0.14 | 2.462 | 1.020 | 63.05 | 24.6 |
| 6.2 | 5.55 | 5.24 | 3.99 | 0.57 | -0.01 | -0.05 | 5.09 | 4.47 | 5.05 | 0.69 | -0.07 | -0.05 | 2.435 | 1.000 | 62.85 | 23.9 |
| 6.3 | 5.36 | 5.33 | 4.52 | -0.01 | -0.13 | -0.23 | 5.11 | 5.05 | 4.71 | 0.41 | 0.37 | 0.19 | 2.466 | 1.005 | 64.15 | 24.3 |
| 6.4 | 4.64 | 4.69 | 4.27 | -0.07 | -0.09 | 0.01 | 5.83 | 5.27 | 5.42 | 0.63 | -0.05 | 0.04 | 2.415 | 1.140 | 73.94 | 25.5 |
| 6.5 | 4.79 | 5.00 | 4.02 | 0.09 | -0.27 | -0.28 | 5.81 | 5.29 | 4.48 | 0.27 | 0.23 | 0.08 | 2.403 | 1.081 | 71.23 | 24.6 |
| 6.6 | 4.69 | 4.79 | 4.81 | -0.16 | -0.24 | -0.18 | 6.46 | 5.90 | 5.39 | 0.62 | 0.15 | 0.02 | 2.486 | 1.190 | 79.59 | 26.7 |
| 6.7 | 3.71 | 4.37 | 3.56 | -0.84 | -0.13 | -0.06 | 6.98 | 7.13 | 5.50 | -0.27 | 0.49 | 0.28 | 2.396 | 1.364 | 92.62 | 28.4 |
| 6.8 | 3.50 | 3.68 | 3.84 | -0.30 | -0.40 | -0.30 | 5.90 | 6.29 | 6.15 | -0.34 | 0.20 | 0.00 | 2.324 | 1.315 | 90.63 | 27.3 |
| 6.9 | 2.63 | 2.63 | 3.75 | -0.18 | -0.47 | -0.20 | 6.35 | 6.47 | 6.28 | 0.00 | -0.08 | -0.02 | 2.240 | 1.421 | 99.34 | 28.6 |
| 7.0 | 3.33 | 2.94 | 3.20 | 0.14 | 0.22 | 0.24 | 6.63 | 6.59 | 6.35 | 0.57 | 0.01 | -0.04 | 2.281 | 1.430 | 101.45 | 28.7 |
| 7.1 | 2.67 | 3.09 | 2.85 | -0.55 | -0.26 | -0.16 | 6.20 | 6.16 | 6.97 | 0.15 | 0.15 | -0.03 | 2.227 | 1.446 | 104.08 | 28.8 |
| 7.2 | 2.20 | 2.35 | 2.34 | -0.14 | -0.18 | -0.07 | 6.30 | 6.36 | 6.80 | -0.28 | -0.24 | -0.14 | 2.142 | 1.514 | 110.48 | 29.5 |
| 7.3 | 2.36 | 2.56 | 1.52 | -0.08 | -0.32 | -0.01 | 6.38 | 6.61 | 6.27 | -0.14 | -0.04 | -0.12 | 2.112 | 1.520 | 112.46 | 29.7 |
| 7.4 | 1.46 | 1.76 | 1.46 | -0.64 | -0.16 | -0.15 | 6.15 | 6.08 | 5.85 | -0.10 | -0.02 | 0.03 | 1.973 | 1.527 | 114.56 | 29.5 |
| 7.5 | 1.42 | 1.52 | 0.81 | -0.10 | -0.17 | -0.16 | 5.62 | 6.34 | 6.17 | -0.70 | -0.11 | -0.15 | 1.926 | 1.568 | 119.21 | 30.1 |
| 7.6 | 1.22 | 1.09 | 0.47 | 0.01 | 0.12 | 0.06 | 5.85 | 5.84 | 5.53 | -0.22 | -0.28 | -0.16 | 1.836 | 1.563 | 120.41 | 30.0 |
| 7.7 | 0.73 | 0.91 | 0.18 | 0.10 | -0.12 | -0.11 | 5.78 | 5.88 | 5.52 | 0.07 | -0.08 | 0.00 | 1.784 | 1.605 | 125.27 | 31.0 |
| 7.8 | 0.76 | 0.68 | 0.36 | -0.05 | 0.01 | 0.10 | 5.30 | 5.38 | 5.09 | -0.37 | -0.08 | -0.09 | 1.716 | 1.532 | 121.11 | 29.4 |
| 7.9 | 0.41 | 0.35 | 0.39 | 0.02 | -0.12 | -0.08 | 5.05 | 5.19 | 4.66 | -0.07 | -0.30 | -0.17 | 1.638 | 1.516 | 121.40 | 29.2 |
| 8.0 | 0.32 | 0.32 | 0.49 | 0.04 | 0.25 | 0.06 | 5.25 | 5.25 | 4.38 | 0.04 | -0.22 | -0.05 | 1.636 | 1.517 | 123.00 | 29.2 |
| 8.1 | 0.35 | 0.20 | 0.70 | 0.02 | 0.12 | 0.12 | 4.86 | 4.86 | 4.25 | 0.06 | -0.18 | -0.03 | 1.596 | 1.459 | 119.79 | 28.0 |
| 8.2 | -0.07 | 0.30 | 0.38 | -0.18 | 0.07 | 0.12 | 4.87 | 5.16 | 4.61 | -0.24 | -0.07 | -0.02 | 1.594 | 1.530 | 127.12 | 29.7 |
| 8.3 | 0.08 | -0.24 | 0.46 | 0.21 | 0.13 | 0.12 | 4.33 | 4.45 | 4.10 | -0.06 | -0.15 | -0.10 | 1.483 | 1.449 | 121.86 | 28.2 |
| 8.4 | 0.04 | -0.08 | 0.66 | 0.07 | -0.13 | -0.04 | 4.20 | 4.23 | 4.31 | -0.18 | 0.17 | 0.21 | 1.493 | 1.422 | 121.07 | 27.5 |
| 8.5 | 0.02 | -0.06 | 0.23 | 0.16 | -0.06 | -0.05 | 4.23 | 4.13 | 4.51 | 0.11 | -0.10 | -0.01 | 1.475 | 1.454 | 125.27 | 28.5 |
| 8.6 | -0.12 | -0.03 | 0.23 | -0.23 | -0.11 | 0.03 | 3.85 | 4.04 | 4.06 | -0.23 | -0.05 | -0.10 | 1.416 | 1.407 | 122.63 | 27.7 |
| 8.7 | 0.29 | 0.22 | 0.59 | -0.05 | 0.17 | 0.05 | 3.76 | 4.00 | 4.18 | -0.27 | 0.02 | 0.02 | 1.478 | 1.347 | 118.82 | 25.8 |
| 8.8 | 0.16 | -0.04 | 0.17 | 0.13 | 0.01 | 0.04 | 3.85 | 3.94 | 4.25 | -0.15 | 0.16 | 0.07 | 1.434 | 1.400 | 124.85 | 27.2 |
| 8.9 | 0.34 | 0.11 | 0.15 | 0.35 | -0.07 | -0.10 | 3.81 | 3.83 | 4.14 | -0.22 | 0.15 | 0.15 | 1.437 | 1.366 | 123.24 | 26.3 |
| 9.0 | 0.20 | 0.08 | 0.30 | 0.18 | -0.25 | -0.15 | 3.77 | 3.84 | 4.08 | 0.01 | 0.15 | 0.06 | 1.431 | 1.362 | 124.24 | 26.3 |
| 9.1 | 0.13 | 0.02 | 0.20 | 0.20 | -0.25 | -0.14 | 3.63 | 3.84 | 3.83 | -0.09 | -0.12 | -0.11 | 1.394 | 1.351 | 124.63 | 26.3 |
| 9.2 | -0.01 | -0.35 | 0.13 | 0.18 | 0.01 | -0.03 | 3.58 | 3.56 | 3.93 | -0.02 | 0.18 | 0.11 | 1.344 | 1.373 | 127.98 | 27.2 |
| 9.3 | 0.20 | 0.12 | -0.29 | 0.13 | -0.21 | -0.01 | 3.54 | 3.48 | 4.17 | 0.03 | -0.28 | -0.20 | 1.367 | 1.364 | 128.57 | 26.7 |
| 9.4 | -0.09 | -0.22 | -0.23 | 0.21 | 0.00 | -0.02 | 3.41 | 3.41 | 3.62 | -0.08 | 0.08 | 0.02 | 1.286 | 1.354 | 128.99 | 27.1 |
| 9.5 | 0.03 | -0.14 | -0.34 | 0.22 | -0.20 | -0.12 | 3.69 | 3.53 | 3.53 | 0.07 | 0.21 | 0.18 | 1.310 | 1.367 | 131.63 | 27.3 |
| 9.6 | -0.06 | -0.23 | -0.33 | 0.24 | -0.09 | -0.07 | 3.66 | 3.62 | 3.66 | 0.16 | -0.16 | -0.17 | 1.312 | 1.389 | 135.11 | 28.0 |
| 9.7 | -0.30 | -0.27 | -0.50 | 0.00 | -0.04 | -0.01 | 3.33 | 3.26 | 3.69 | 0.10 | -0.18 | -0.11 | 1.243 | 1.379 | 135.58 | 28.3 |
| 9.8 | -0.07 | -0.15 | -0.35 | 0.12 | 0.07 | 0.01 | 3.27 | 3.31 | 3.37 | 0.01 | 0.03 | 0.01 | 1.251 | 1.326 | 131.68 | 26.7 |
| 9.9 | -0.29 | -0.42 | -0.71 | 0.18 | -0.11 | 0.02 | 3.41 | 3.30 | 3.21 | -0.06 | -0.03 | -0.02 | 1.198 | 1.380 | 138.51 | 29.0 |
| 10.0 | -0.39 | -0.43 | -0.51 | 0.12 | -0.04 | -0.01 | 3.40 | 3.11 | 3.18 | 0.28 | -0.17 | -0.13 | 1.186 | 1.361 | 137.97 | 28.6 |
| 10.1 | -0.45 | -0.44 | -0.37 | 0.02 | -0.06 | -0.01 | 3.17 | 3.20 | 2.92 | -0.05 | -0.22 | -0.13 | 1.164 | 1.331 | 136.29 | 27.9 |
| 10.2 | -0.48 | -0.50 | -0.65 | 0.12 | 0.10 | 0.09 | 2.93 | 2.91 | 2.93 | 0.05 | -0.16 | -0.16 | 1.102 | 1.326 | 137.08 | 28.6 |
| 10.3 | -0.47 | -0.64 | -0.58 | 0.12 | 0.14 | 0.08 | 3.16 | 3.01 | 2.86 | 0.13 | 0.04 | 0.04 | 1.118 | 1.347 | 140.63 | 29.1 |
| 10.4 | -0.51 | -0.52 | -0.49 | 0.06 | 0.06 | 0.02 | 2.94 | 2.93 | 2.88 | 0.17 | -0.04 | 0.01 | 1.107 | 1.316 | 138.74 | 28.3 |
| 10.5 | -0.87 | -0.98 | -0.83 | 0.02 | 0.06 | 0.12 | 3.07 | 2.96 | 2.83 | 0.11 | 0.06 | 0.04 | 1.047 | 1.411 | 150.16 | 32.3 |
| 10.6 | -0.98 | -0.88 | -0.88 | -0.05 | -0.04 | -0.03 | 2.73 | 2.68 | 2.77 | 0.00 | 0.10 | 0.06 | 0.991 | 1.376 | 147.84 | 32.3 |
| 10.7 | -0.87 | -0.83 | -0.74 | -0.01 | 0.04 | 0.05 | 2.53 | 2.35 | 2.46 | 0.18 | -0.04 | -0.02 | 0.939 | 1.302 | 141.21 | 31.2 |
| 10.8 | -0.72 | -0.73 | -0.79 | -0.06 | -0.01 | 0.00 | 2.44 | 2.39 | 2.58 | 0.05 | -0.01 | -0.01 | 0.957 | 1.291 | 141.27 | 30.3 |
| 10.9 | -0.84 | -0.81 | -0.89 | 0.04 | 0.06 | 0.03 | 2.20 | 2.26 | 2.30 | -0.05 | -0.10 | -0.03 | 0.884 | 1.275 | 140.90 | 31.7 |
| 11.0 | -0.66 | -0.73 | -0.79 | 0.02 | 0.02 | 0.02 | 2.24 | 2.14 | 2.06 | 0.10 | 0.03 | 0.01 | 0.878 | 1.223 | 136.37 | 30.2 |
| 11.1 | -0.78 | -0.70 | -0.67 | 0.03 | 0.02 | 0.04 | 2.20 | 2.25 | 2.00 | -0.03 | -0.02 | 0.00 | 0.881 | 1.221 | 137.40 | 29.9 |
| 11.2 | -0.77 | -0.78 | -0.71 | 0.02 | 0.01 | 0.00 | 2.10 | 2.04 | 2.08 | 0.06 | 0.04 | 0.04 | 0.853 | 1.216 | 138.08 | 30.6 |
| 11.3 | -0.75 | -0.72 | -0.73 | -0.03 | 0.06 | 0.05 | 1.92 | 1.90 | 1.94 | 0.04 | -0.01 | 0.01 | 0.813 | 1.180 | 135.20 | 30.5 |
| 11.4 | -0.63 | -0.64 | -0.61 | -0.01 | 0.04 | 0.02 | 1.89 | 1.79 | 1.84 | 0.04 | 0.04 | 0.04 | 0.812 | 1.134 | 131.02 | 28.9 |
| 11.5 | -0.62 | -0.69 | -0.65 | 0.06 | -0.04 | -0.03 | 1.88 | 1.82 | 1.84 | 0.10 | 0.02 | 0.00 | 0.807 | 1.143 | 133.20 | 29.4 |
| 11.6 | -0.59 | -0.58 | -0.57 | 0.02 | 0.01 | 0.03 | 1.89 | 1.75 | 1.80 | 0.15 | 0.01 | -0.04 | 0.814 | 1.114 | 130.98 | 28.2 |
| 11.7 | -0.60 | -0.51 | -0.54 | -0.11 | -0.05 | -0.04 | 1.66 | 1.62 | 1.74 | 0.03 | 0.03 | 0.06 | 0.778 | 1.074 | 127.32 | 27.8 |
| 11.8 | -0.56 | -0.54 | -0.48 | -0.04 | 0.00 | 0.01 | 1.67 | 1.68 | 1.61 | -0.03 | -0.01 | -0.01 | 0.777 | 1.062 | 127.06 | 27.5 |
| 11.9 | -0.49 | -0.50 | -0.49 | 0.02 | -0.04 | -0.01 | 1.53 | 1.50 | 1.61 | 0.10 | 0.04 | 0.03 | 0.751 | 1.029 | 124.13 | 27.2 |
| 12.0 | -0.42 | -0.42 | -0.35 | 0.00 | -0.01 | -0.03 | 1.55 | 1.54 | 1.49 | -0.04 | 0.00 | 0.00 | 0.768 | 0.994 | 120.92 | 25.3 |
| 12.1 | -0.44 | -0.41 | -0.48 | 0.02 | -0.07 | -0.03 | 1.43 | 1.47 | 1.65 | 0.01 | 0.03 | 0.03 | 0.754 | 1.004 | 123.19 | 26.2 |
| 12.2 | -0.33 | -0.37 | -0.42 | 0.05 | 0.00 | -0.02 | 1.51 | 1.43 | 1.48 | 0.03 | 0.00 | 0.00 | 0.757 | 0.972 | 120.21 | 24.9 |
| 12.3 | -0.32 | -0.30 | -0.43 | -0.01 | -0.03 | -0.01 | 1.49 | 1.45 | 1.39 | 0.04 | -0.01 | 0.02 | 0.753 | 0.958 | 119.47 | 24.6 |
| 12.4 | -0.32 | -0.35 | -0.42 | 0.05 | 0.02 | 0.00 | 1.42 | 1.36 | 1.46 | 0.07 | 0.05 | 0.04 | 0.740 | 0.955 | 119.97 | 24.9 |
| 12.5 | -0.33 | -0.27 | -0.34 | -0.05 | -0.05 | 0.00 | 1.49 | 1.35 | 1.47 | 0.12 | -0.03 | -0.05 | 0.760 | 0.944 | 119.62 | 23.8 |
| 12.6 | -0.30 | -0.26 | -0.47 | -0.04 | -0.06 | -0.02 | 1.47 | 1.41 | 1.43 | 0.07 | -0.05 | -0.03 | 0.752 | 0.955 | 121.91 | 24.5 |
| 12.7 | -0.32 | -0.25 | -0.40 | -0.07 | -0.02 | -0.01 | 1.45 | 1.33 | 1.34 | 0.13 | 0.03 | 0.03 | 0.739 | 0.932 | 119.96 | 24.0 |
| 12.8 | -0.26 | -0.26 | -0.38 | -0.02 | -0.03 | -0.01 | 1.46 | 1.42 | 1.35 | 0.04 | -0.04 | -0.01 | 0.755 | 0.933 | 121.00 | 23.6 |
| 12.9 | -0.36 | -0.25 | -0.32 | -0.12 | -0.01 | -0.02 | 1.40 | 1.40 | 1.28 | 0.00 | 0.00 | -0.02 | 0.736 | 0.924 | 120.85 | 24.0 |
| 13.0 | -0.28 | -0.25 | -0.44 | -0.05 | 0.02 | 0.02 | 1.33 | 1.35 | 1.29 | -0.02 | -0.03 | -0.01 | 0.720 | 0.918 | 120.93 | 24.3 |
| 13.5 | -0.32 | -0.33 | -0.25 | 0.03 | 0.00 | 0.00 | 1.20 | 1.19 | 1.09 | 0.00 | -0.05 | -0.03 | 0.670 | 0.866 | 118.49 | 24.3 |
| 14.0 | -0.18 | -0.19 | -0.16 | 0.04 | 0.00 | 0.01 | 0.95 | 0.93 | 0.90 | 0.02 | -0.03 | 0.00 | 0.620 | 0.749 | 106.22 | 22.2 |
| 14.5 | 0.02 | -0.02 | 0.01 | 0.02 | 0.01 | 0.00 | 0.81 | 0.80 | 0.74 | 0.01 | -0.02 | -0.02 | 0.626 | 0.624 | 91.70 | 17.5 |
| 15.0 | 0.07 | 0.04 | 0.05 | 0.00 | -0.06 | -0.03 | 0.77 | 0.83 | 0.78 | -0.04 | 0.02 | -0.01 | 0.651 | 0.611 | 92.88 | 16.0 |
| 15.5 | 0.22 | 0.20 | 0.20 | 0.03 | 0.01 | 0.00 | 0.61 | 0.58 | 0.62 | 0.01 | -0.01 | -0.01 | 0.650 | 0.464 | 72.90 | 11.5 |
| 16.0 | 0.62 | 0.62 | 0.58 | -0.05 | -0.11 | -0.08 | 0.93 | 0.99 | 0.82 | -0.01 | 0.01 | -0.01 | 0.923 | 0.494 | 80.14 | 6.5 |
| 16.5 | 0.33 | 0.28 | 0.21 | 0.09 | -0.05 | -0.01 | 0.96 | 0.93 | 1.00 | 0.05 | -0.09 | -0.01 | 0.797 | 0.603 | 100.87 | 11.4 |
| 17.0 | 0.22 | 0.22 | 0.03 | 0.00 | 0.02 | -0.03 | 1.10 | 1.16 | 1.23 | -0.02 | -0.02 | 0.02 | 0.816 | 0.713 | 122.77 | 14.3 |
| 17.5 | 0.01 | -0.18 | -0.18 | 0.15 | 0.11 | 0.05 | 1.20 | 1.21 | 1.11 | 0.04 | 0.08 | 0.06 | 0.729 | 0.805 | 142.84 | 20.4 |
| 18.0 | -0.15 | -0.16 | -0.15 | -0.01 | 0.01 | 0.00 | 0.74 | 0.69 | 0.66 | 0.03 | 0.11 | 0.05 | 0.529 | 0.657 | 119.91 | 24.0 |
| 18.5 | -0.11 | -0.11 | -0.07 | 0.00 | -0.02 | -0.01 | 0.49 | 0.49 | 0.47 | -0.01 | 0.02 | 0.01 | 0.444 | 0.544 | 102.02 | 25.4 |
| 19.0 | 0.00 | 0.01 | 0.03 | 0.01 | 0.00 | 0.00 | 0.39 | 0.40 | 0.38 | 0.00 | 0.01 | 0.01 | 0.451 | 0.435 | 83.85 | 21.4 |
| 19.5 | 0.13 | 0.13 | 0.15 | -0.01 | 0.00 | 0.00 | 0.33 | 0.33 | 0.37 | -0.01 | 0.00 | 0.00 | 0.501 | 0.341 | 67.36 | 15.5 |
| 20.0 | 0.18 | 0.18 | 0.17 | 0.00 | -0.01 | -0.01 | 0.32 | 0.32 | 0.39 | 0.00 | 0.00 | 0.00 | 0.530 | 0.322 | 65.19 | 13.3 |
| 20.5 | 0.22 | 0.20 | 0.20 | 0.01 | 0.00 | 0.00 | 0.31 | 0.30 | 0.28 | 0.01 | 0.01 | 0.00 | 0.534 | 0.280 | 58.19 | 12.2 |
| 21.0 | 0.23 | 0.24 | 0.24 | -0.01 | -0.01 | -0.01 | 0.29 | 0.29 | 0.24 | 0.01 | 0.00 | 0.00 | 0.549 | 0.249 | 53.00 | 10.8 |
| 21.5 | 0.28 | 0.28 | 0.28 | 0.00 | -0.01 | 0.00 | 0.23 | 0.24 | 0.24 | -0.01 | -0.01 | -0.01 | 0.565 | 0.209 | 45.54 | 9.3 |
| 22.0 | 0.32 | 0.32 | 0.31 | 0.00 | 0.01 | 0.00 | 0.20 | 0.20 | 0.22 | 0.01 | -0.01 | -0.01 | 0.592 | 0.173 | 38.52 | 7.7 |
| 22.5 | 0.36 | 0.37 | 0.36 | 0.00 | 0.01 | 0.01 | 0.19 | 0.19 | 0.20 | 0.01 | -0.01 | 0.00 | 0.622 | 0.156 | 35.54 | 6.3 |
| 23.0 | 0.39 | 0.39 | 0.39 | 0.00 | 0.00 | 0.00 | 0.16 | 0.17 | 0.16 | -0.01 | 0.00 | 0.00 | 0.638 | 0.130 | 30.28 | 5.5 |
| 23.5 | 0.41 | 0.42 | 0.40 | 0.00 | 0.00 | 0.00 | 0.14 | 0.15 | 0.15 | 0.00 | 0.00 | 0.00 | 0.651 | 0.113 | 26.88 | 4.9 |

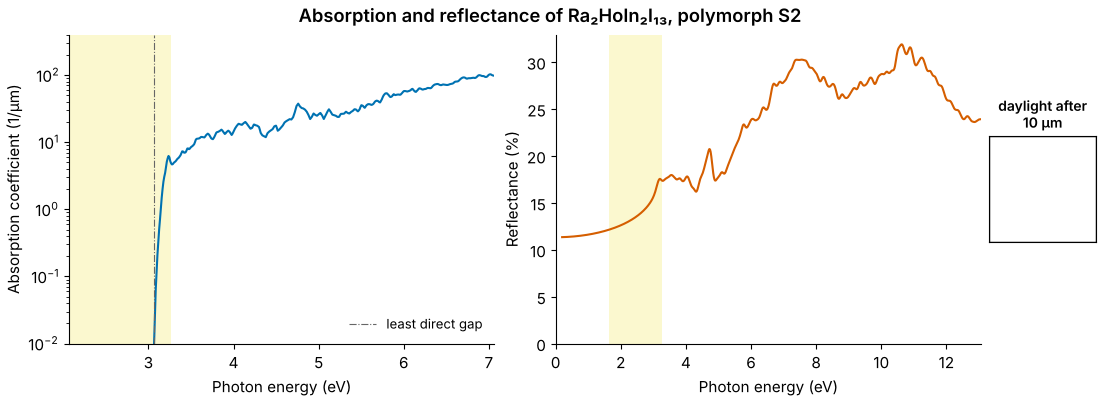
The absorption coefficient of the mean permittivity (left), and the reflectance face on as a mean over polarisations, smoothed by 0.05 eV (middle), moved up by 0.55 eV to HSE06's gap. Yellow marks the visible range. The square is the colour of daylight after 10 µm of the crystal, with no loss to reflection.

Daylight that has passed 10 µm of the crystal has the CIELAB coordinates L* 100, a* 0, b* 0, which is colourless. With no shift it has L* 98, a* -26, b* 108, which is yellow. Daylight and the eye are the CIE's standards, D65 and the observer of 1931. Excitons, which are left out, absorb below the gap, and so could colour it.

These are the most prominent peaks of the mean ε₂ between bands below 13 eV, after smoothing by 0.1 eV. The shares are those of the transitions within 0.25 eV of each, by the shells on which they start and end.

| Energy (eV) | ε₂ | Largest shares |
| --- | --- | --- |
| 4.10 | 1.93 | I p → In s 45% and I p → I p 38% |
| 7.26 | 6.34 | I p → Ra d 25%, I p → Ho d 16% and I p → I p 15% |

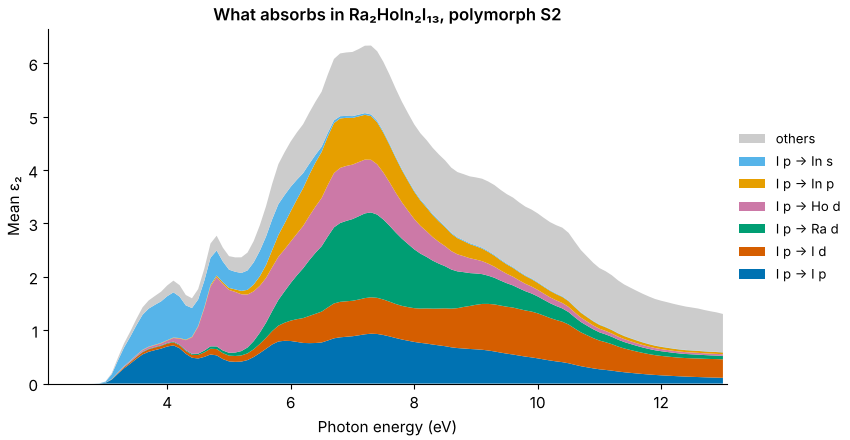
The mean ε₂, moved up by 0.55 eV to HSE06's gap, smoothed by 0.1 eV and split by the shells on which its transitions start and end. The shares are those at the coarser mesh's points, by the states' weights in the atoms' spheres.

#### Energy loss and films

A fast electron loses energy in proportion to −Im(1/ε), which peaks at a plasmon, where ε₁ passes through zero. A peak at which ε₁ stays far from zero comes from transitions between bands, and the main plasmon can lie above the range shown. Local fields, which are left out, move such peaks, and transitions above 30 eV count here only by their static part.

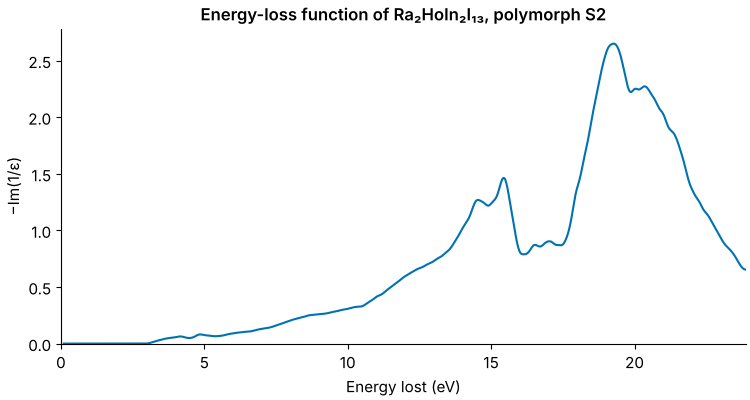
The loss function of the mean permittivity, as fast electrons would see it at small angles, moved up by 0.55 eV to HSE06's gap, smoothed by 0.1 eV.

| Peak (eV) | −Im(1/ε) | ε₁ there | ε₂ there |
| --- | --- | --- | --- |
| 15.44 | 1.46 | 0.15 | 0.63 |
| 19.28 | 2.65 | 0.09 | 0.35 |

A free-standing film of thickness d passes the share |(1 − r²) e^(iδ) / (1 − r² e^(2iδ))|² of the light, with r = (√ε − 1)/(√ε + 1) and δ = 2π √ε d/λ. The table gives it in %, for the mean permittivity.

| Wavelength (nm) | 50 nm | 200 nm | 1000 nm |
| --- | --- | --- | --- |
| 193 | 1.9 | 0.0 | 0.0 |
| 248 | 21.2 | 0.4 | 0.0 |
| 355 | 42.4 | 13.3 | 0.0 |
| 405 | 53.7 | 61.2 | 53.1 |
| 486 | 58.2 | 78.5 | 98.7 |
| 589 | 64.6 | 60.8 | 84.8 |
| 656 | 68.5 | 72.7 | 64.5 |
| 1064 | 83.8 | 78.9 | 87.3 |
| 1550 | 91.4 | 63.1 | 66.1 |
| 2500 | 96.5 | 70.5 | 66.3 |

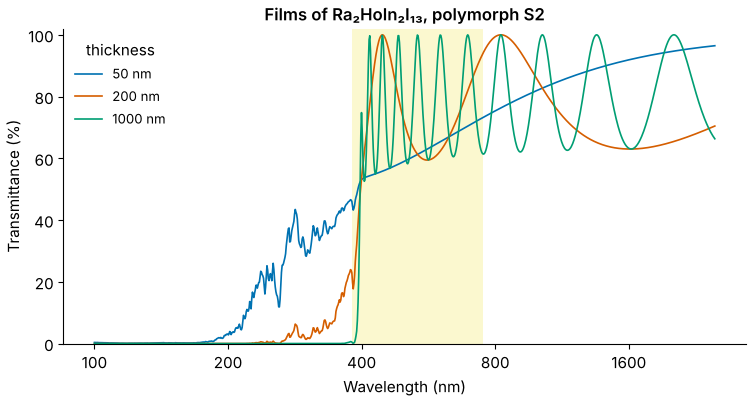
The transmittance of free-standing films of fine grains, with their interference fringes, moved up by 0.55 eV to HSE06's gap. Yellow marks the visible range.

#### Refractive index

Under the gap the principal indices are the roots of the tensor's eigenvalues, and the birefringence is the greatest less the least. The lattice's part, which lowers the index in the infrared, is left out.

| Wavelength (nm) | Least | Middle | Greatest | Mean | Birefringence |
| --- | --- | --- | --- | --- | --- |
| 486 | 2.151 | 2.177 | 2.202 | 2.177 | 0.051 |
| 589 | 2.088 | 2.114 | 2.134 | 2.112 | 0.046 |
| 656 | 2.067 | 2.092 | 2.111 | 2.090 | 0.044 |
| 1064 | 2.020 | 2.044 | 2.060 | 2.041 | 0.040 |
| 1550 | 2.006 | 2.030 | 2.045 | 2.027 | 0.039 |
| 2500 | 1.999 | 2.022 | 2.037 | 2.019 | 0.038 |
| 5000 | 1.996 | 2.019 | 2.034 | 2.016 | 0.038 |

The Abbe number is (n₅₈₉ − 1)/(n₄₈₆ − n₆₅₆) = 1.1122/0.08648 = 13. Infrared phonons and excitons, which are missing, would both lower it.

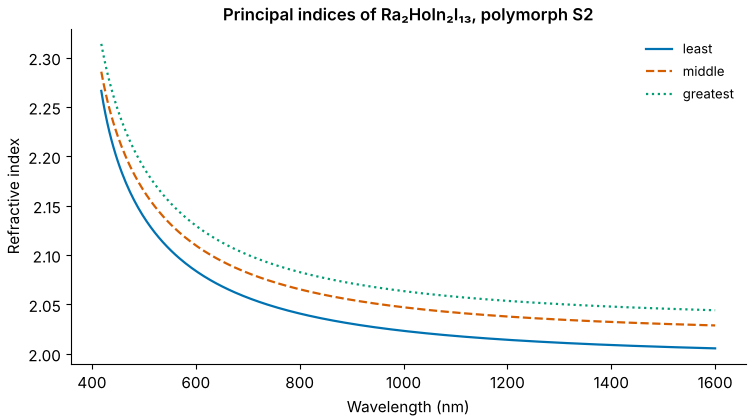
The three principal refractive indices where the crystal doesn't absorb by direct transitions, moved up by 0.55 eV to HSE06's gap. The lattice's part is left out.

Up to 2.30 eV the mean permittivity fits Sellmeier's form n² = 2.4406 + 1.6201 λ²/(λ² − 0.06892), with λ in µm, and misses by 3.4e-04 as a root mean square. From it come the group index, n − λ dn/dλ, and the dispersion of the group velocity, λ³/(2πc²) d²n/dλ². The lattice's part, which turns the dispersion negative in the infrared, is left out.

| Wavelength (nm) | Index | Group index | Dispersion (fs²/mm) |
| --- | --- | --- | --- |
| 589 | 2.112 | 2.350 | 960 |
| 656 | 2.090 | 2.266 | 752 |
| 1064 | 2.041 | 2.096 | 334 |
| 1550 | 2.027 | 2.051 | 207 |
| 2500 | 2.020 | 2.029 | 122 |

#### Excitons

The band structure's run gave the edges' curvatures along x, y and z, as inverse masses in units of the free electron's: 0.892, 0.168, 0.231 for holes and 0.976, 1.186, 1.060 for electrons. Their means are 0.430 and 1.074, so the reduced mass is μ = 1/(0.430 + 1.074) = 0.665. With the electronic permittivity ε = 4.06, the hydrogen model binds an exciton by 13.606 eV × μ/ε² = 549 meV, at a radius of 0.529 Å × ε/μ = 3.2 Å. That radius is under 8 Å, the least at which the model is trusted here, so the number only says that the exciton is tightly bound.

#### As a solar absorber

A film of thickness d with a mirror behind it absorbs the share 1 − exp(−2αd) of each energy in the standard spectrum AM1.5G (ASTM G173, 1000 W/m²), which gives its short-circuit current J. Its dark current is taken as the emission of a perfect absorber with its gap of 3.0658 eV, without spin–orbit coupling, at 300 K: J₀ = 2πq (kT)³ (x² + 2x + 2) exp(−x)/(h³c²) = 1.23e-45 mA/cm², with q the electron's charge and x the gap over kT. So a weak edge lowers the current, and isn't allowed to raise the open-circuit voltage, V = kT ln(J/J₀ + 1)/q. The efficiency is the greatest power on the diode's curve, J × V × the fill factor, over the sunlight's. All the sunlight above the gap would give 1.5 mA/cm² and 3.9%, which is Shockley and Queisser's limit. Defects, reflection and transport are left out.

| Thickness (nm) | J (mA/cm²) | Share of the light above the gap (%) | V (V) | Fill factor | Efficiency (%) |
| --- | --- | --- | --- | --- | --- |
| 50 | 0.62 | 41 | 2.661 | 0.946 | 1.6 |
| 100 | 0.89 | 59 | 2.670 | 0.946 | 2.3 |
| 200 | 1.11 | 73 | 2.676 | 0.946 | 2.8 |
| 500 | 1.24 | 82 | 2.679 | 0.946 | 3.2 |
| 1000 | 1.30 | 85 | 2.680 | 0.946 | 3.3 |
| 2000 | 1.35 | 89 | 2.681 | 0.946 | 3.4 |
| 5000 | 1.41 | 93 | 2.682 | 0.946 | 3.6 |

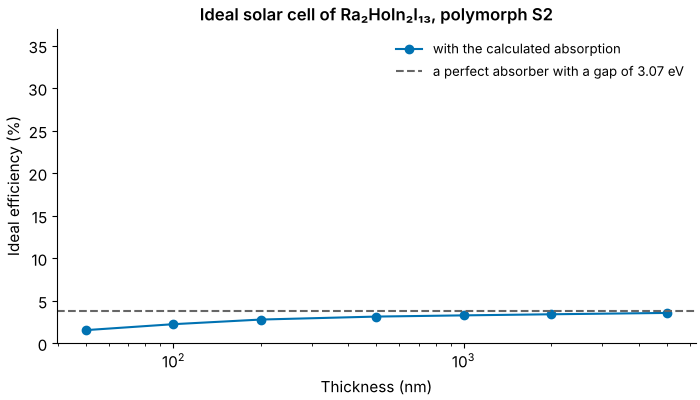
An ideal solar cell's efficiency against the film's thickness, with two passes of the light and a perfect absorber's dark current.

#### Error bars

Each value was found again from the coarser mesh's spectrum, and with the gap raised by its own error bar. Its error bar is the root of the sum of the two changes' squares. That covers the sampling of the Brillouin zone alone, and not along a₃, where both meshes have the same count. The last column has each value with r²SCAN+rVV10's own gap, and so shows how much it hangs on the functional. Neither covers excitons, local fields or the lattice's motion.

|  | Finer mesh | Coarser mesh | Gap raised by its error bar | ± | With no shift |
| --- | --- | --- | --- | --- | --- |
| Mean electronic permittivity after the shift | 4.060 | 4.057 | 4.050 | 0.011 | 4.329 |
| Least principal permittivity | 3.979 | 3.982 | 3.970 | 0.010 | 4.237 |
| Greatest principal permittivity | 4.131 | 4.121 | 4.120 | 0.015 | 4.411 |
| Mean index at 589 nm | 2.1122 | 2.1123 | 2.1083 | 0.0040 | 2.2286 |
| Birefringence at 589 nm without local fields | 0.0462 | 0.0410 | 0.0460 | 0.0053 | 0.0529 |
| Abbe number | 12.9 | 12.6 | 13.1 | 0.3 | – |
| Energy at which absorption first reaches 1 per µm (eV) | 3.145 | 3.126 | 3.167 | 0.030 | 2.602 |
| Absorption 0.5 eV above the least direct gap (1/µm) | 11.23 | 10.50 | 11.31 | 0.74 | 9.47 |
| Absorption 1 eV above the least direct gap (1/µm) | 18.76 | 20.70 | 18.87 | 1.94 | 16.14 |
| Ideal solar efficiency of a 500 nm film (%) | 3.15 | 3.28 | 3.00 | 0.20 | 10.45 |
| Ideal solar efficiency of a 2 µm film (%) | 3.42 | 3.54 | 3.23 | 0.23 | 11.24 |
| Solar limit of a perfect absorber with the same gap (%) | 3.86 | 3.86 | 3.60 | 0.26 | 12.27 |
| Reflectance at 589 nm (%) | 12.77 | 12.77 | 12.71 | 0.06 | 14.48 |

The error bar of HSE06's gaps is the 0.0232 eV between its two meshes, and covers the mesh alone.

#### Limits

The shift rests on HSE06. Another hybrid can give another gap, which the error bars don't cover.

The exciton's radius is too small for the hydrogen model, so its binding is only a rough size.

Local fields differ between the axes, so they can change the birefringence by far more than its error bar here. A self-consistent response to a field includes them, and this spectrum doesn't.

```

that is more than the sum rule allowed for, which gave no true bound
local fields are still left out, and the other values, tables and pictures keep the first bands
wall time: 2190 s on 16 CPU cores (AMD EPYC)
```

Further known sources of error: the limited number of empty bands.

## Carrier masses of Ra2HoIn2I13 (S2)

The bands are VASP's, in r²SCAN, with a Hubbard U where the polymorph has one.

The values are those of state S2, which stands for the polymorph.

### The bands

The cell, in Å, is the one relaxed in r²SCAN+rVV10, with 36 atoms. Tensors below are in its Cartesian frame, directions in square brackets are the nearest short multiples of its vectors, within 8°, and k-points are fractions of its reciprocal vectors.

```
   11.0490     0.0000     0.0000
    4.3771    10.1706     0.0000
    4.2638     2.8326    14.8286
```

The density was found in r²SCAN without spin–orbit coupling, in VASP, with plane waves to 500 eV on a 3×3×2 mesh. rVV10, which serves the forces, is left out.

VASP printed these iterations, with the energy, its change and the residuals:

```
       N       E                     dE             d eps       ncg     rms          rms(c)
DAV:   1    -0.109958933473E+04   -0.10996E+04   -0.86636E+00  6330   0.130E+01    0.572E+00
DAV:   2    -0.109958571548E+04    0.36192E-02   -0.82974E-01  7200   0.760E+00    0.435E+00
DAV:   3    -0.109957564222E+04    0.10073E-01   -0.17331E-01  7200   0.280E+00    0.224E+00
DAV:   4    -0.109957808314E+04   -0.24409E-02   -0.52112E-02  7200   0.174E+00    0.912E-01
DAV:   5    -0.109957868988E+04   -0.60674E-03   -0.11401E-02  7200   0.869E-01    0.716E-01
DAV:   6    -0.109957867956E+04    0.10320E-04   -0.25093E-03  5370   0.374E-01    0.288E-01
DAV:   7    -0.109957871932E+04   -0.39762E-04   -0.19710E-03  4800   0.253E-01    0.123E-01
DAV:   8    -0.109957874951E+04   -0.30193E-04   -0.45283E-04  3300   0.203E-01    0.569E-02
DAV:   9    -0.109957876625E+04   -0.16734E-04   -0.22361E-04  3300   0.199E-01    0.196E-02
DAV:  10    -0.109957877665E+04   -0.10404E-04   -0.12953E-04  3300   0.132E-01    0.120E-02
DAV:  11    -0.109957878197E+04   -0.53171E-05   -0.63622E-05  3060   0.119E-01
   1 F= -.10995788E+04 E0= -.10995788E+04  d E =-.109194E-16
```

Transport needs the bands' slopes within a few kT of each edge, which a uniform mesh smooths over where a valley is narrow. So the levels were found on a 4×4×4 mesh. No band bends sharply enough near an edge to need a finer spacing there. The mesh has 36 distinct k-points. 35 valence and 4 conduction bands come within 1.2 eV of the edges, and BoltzTraP2 fitted each by a Fourier series that reaches 110 Å in real space. The density, the levels and the fit took 2275 s on 60 CPUs (AMD EPYC).

These are the levels in eV that VASP returned at those k-points, beginning with the nearest to either edge. V1 is the highest valence level and C1 the lowest conduction level.

| k | V3 | V2 | V1 | C1 | C2 | C3 |
| --- | --- | --- | --- | --- | --- | --- |
| (0, 0, 0) | 1.0129 | 1.0558 | 1.0864 | 3.6186 | 3.7620 | 3.8665 |
| (0, 0.25, 0.25) | 0.9542 | 1.0104 | 1.0799 | 3.6964 | 3.7402 | 3.8213 |
| (0, 0, 0.25) | 0.9571 | 1.0489 | 1.0783 | 3.6568 | 3.7581 | 3.8690 |
| (0, 0.25, 0) | 1.0032 | 1.0083 | 1.0738 | 3.6994 | 3.7357 | 3.8201 |
| (0, 0.5, 0.5) | 0.9009 | 0.9892 | 1.0732 | 3.6836 | 3.7738 | 3.8369 |
| (0, 0.25, 0.5) | 0.9145 | 1.0102 | 1.0728 | 3.7027 | 3.7504 | 3.8455 |
| (0, 0, 0.5) | 0.9223 | 1.0419 | 1.0692 | 3.7206 | 3.7265 | 3.8775 |
| (0, 0.25, −0.25) | 0.9369 | 1.0102 | 1.0673 | 3.7055 | 3.7459 | 3.8451 |
| (0, 0.5, 0.25) | 0.9232 | 0.9902 | 1.0656 | 3.6939 | 3.7739 | 3.8328 |
| (0.25, 0, 0.25) | 0.9552 | 1.0251 | 1.0601 | 3.6964 | 3.7387 | 3.8248 |
| (0, 0.5, 0) | 0.9744 | 0.9915 | 1.0593 | 3.7049 | 3.7741 | 3.8263 |
| (0.5, 0, 0.5) | 0.8988 | 0.9971 | 1.0538 | 3.6832 | 3.7772 | 3.8343 |
| (0.25, 0, 0) | 1.0034 | 1.0235 | 1.0537 | 3.6962 | 3.7389 | 3.8208 |
| (0.25, 0, 0.5) | 0.9114 | 1.0287 | 1.0510 | 3.7025 | 3.7482 | 3.8536 |
| (0.25, 0.25, 0.25) | 0.9528 | 1.0081 | 1.0490 | 3.6625 | 3.7609 | 3.8823 |
| (0.25, 0, −0.25) | 0.9374 | 1.0291 | 1.0446 | 3.7026 | 3.7476 | 3.8496 |
| (0.25, −0.25, −0.25) | 0.9319 | 1.0042 | 1.0441 | 3.6843 | 3.7856 | 3.8463 |
| (0.25, 0.25, 0.5) | 0.9383 | 1.0132 | 1.0435 | 3.6658 | 3.7565 | 3.8935 |
| (0.5, 0, 0.25) | 0.9269 | 1.0019 | 1.0433 | 3.6932 | 3.7748 | 3.8338 |
| (0.25, 0.5, 0.5) | 0.9171 | 0.9880 | 1.0425 | 3.6785 | 3.7441 | 3.8865 |
| (0.25, −0.25, 0) | 0.9849 | 1.0061 | 1.0422 | 3.6660 | 3.8030 | 3.8381 |
| (0.25, −0.25, 0.25) | 0.9372 | 1.0037 | 1.0420 | 3.6858 | 3.7852 | 3.8435 |
| (0.25, 0.5, −0.25) | 0.9355 | 0.9870 | 1.0393 | 3.6648 | 3.7669 | 3.8789 |
| (0.25, 0.25, 0) | 0.9862 | 1.0124 | 1.0401 | 3.6902 | 3.7406 | 3.8519 |
| (0.25, 0.5, 0.25) | 0.9465 | 0.9851 | 1.0396 | 3.7030 | 3.7333 | 3.8653 |
| (0.5, 0.25, −0.25) | 0.9443 | 0.9987 | 1.0205 | 3.6659 | 3.7631 | 3.8857 |
| (0.25, 0.5, 0) | 0.9696 | 0.9947 | 1.0365 | 3.6788 | 3.7675 | 3.8599 |
| (0.5, 0, 0) | 0.9831 | 0.9996 | 1.0361 | 3.7039 | 3.7721 | 3.8316 |
| (0.25, 0.25, −0.25) | 0.9543 | 1.0084 | 1.0354 | 3.6972 | 3.7321 | 3.8677 |
| (0.25, −0.25, 0.5) | 0.8883 | 1.0118 | 1.0350 | 3.7324 | 3.7400 | 3.8609 |
| (0.5, 0.25, 0) | 0.9860 | 0.9943 | 1.0198 | 3.6786 | 3.7671 | 3.8626 |
| (0.5, 0.25, 0.5) | 0.9191 | 0.9994 | 1.0261 | 3.6791 | 3.7421 | 3.8943 |
| (0.5, 0.5, 0.25) | 0.9534 | 0.9968 | 1.0188 | 3.6804 | 3.7213 | 3.8995 |
| (0.5, 0.25, 0.25) | 0.9447 | 0.9977 | 1.0240 | 3.6986 | 3.7386 | 3.8662 |
| (0.5, 0.5, 0) | 0.9690 | 0.9995 | 1.0219 | 3.6855 | 3.7387 | 3.8757 |
| (0.5, 0.5, 0.5) | 0.9356 | 0.9975 | 1.0192 | 3.6856 | 3.6937 | 3.9472 |

BoltzTraP2 returned 1.0864 eV for the valence band's top and 3.6186 eV for the conduction band's bottom. Their difference is a gap of 2.532 eV, against 2.516 eV in the run that relaxed the cell, which had rVV10 and other settings. The gap is left as it is, with no hybrid's correction.

A series can swing between its points, so 32 further k-points beside the edges were calculated and kept out of the fit:

| k | V1 calculated | V1 fitted | C1 calculated | C1 fitted |
| --- | --- | --- | --- | --- |
| (0.007, −0.018, −0.011) | 1.0862 | 1.0863 | 3.6195 | 3.6200 |
| (−0.039, −0.013, 0.028) | 1.0841 | 1.0846 | 3.6220 | 3.6235 |
| (−0.024, 0.048, −0.071) | 1.0833 | 1.0842 | 3.6299 | 3.6336 |
| (−0.102, 0.088, 0.057) | 1.0722 | 1.0769 | 3.6648 | 3.6689 |
| (0.007, −0.018, 0.239) | 1.0783 | 1.0785 | 3.6558 | 3.6561 |
| (−0.039, −0.013, 0.278) | 1.0739 | 1.0738 | 3.6715 | 3.6735 |
| (−0.024, 0.048, 0.179) | 1.0815 | 1.0816 | 3.6433 | 3.6453 |
| (−0.102, 0.088, 0.307) | 1.0676 | 1.0685 | 3.6960 | 3.6967 |
| (0.007, 0.232, −0.011) | 1.0750 | 1.0748 | 3.6902 | 3.6948 |
| (−0.039, 0.237, 0.028) | 1.0734 | 1.0746 | 3.7080 | 3.6976 |
| (−0.024, 0.298, −0.071) | 1.0666 | 1.0671 | 3.7094 | 3.7055 |
| (−0.102, 0.338, 0.057) | 1.0603 | 1.0606 | 3.6852 | 3.6889 |
| (0.007, 0.232, 0.239) | 1.0807 | 1.0806 | 3.6882 | 3.6921 |
| (−0.039, 0.237, 0.278) | 1.0781 | 1.0778 | 3.7046 | 3.6989 |
| (−0.024, 0.298, 0.179) | 1.0755 | 1.0753 | 3.7107 | 3.7010 |
| (−0.102, 0.338, 0.307) | 1.0685 | 1.0664 | 3.6855 | 3.6890 |
| (0.007, 0.482, 0.489) | 1.0733 | 1.0732 | 3.6838 | 3.6838 |
| (−0.039, 0.487, −0.472) | 1.0719 | 1.0715 | 3.6856 | 3.6857 |
| (−0.024, −0.452, 0.429) | 1.0713 | 1.0712 | 3.6833 | 3.6847 |
| (−0.102, −0.412, −0.443) | 1.0685 | 1.0685 | 3.6853 | 3.6851 |
| (0.257, 0.232, 0.239) | 1.0481 | 1.0484 | 3.6624 | 3.6629 |
| (0.211, 0.237, 0.278) | 1.0568 | 1.0566 | 3.6580 | 3.6583 |
| (0.226, 0.298, 0.179) | 1.0514 | 1.0500 | 3.6740 | 3.6774 |
| (0.148, 0.338, 0.307) | 1.0658 | 1.0648 | 3.6805 | 3.6851 |
| (0.257, 0.232, 0.489) | 1.0425 | 1.0431 | 3.6657 | 3.6657 |
| (0.211, 0.237, −0.472) | 1.0487 | 1.0486 | 3.6725 | 3.6741 |
| (0.226, 0.298, 0.429) | 1.0512 | 1.0502 | 3.6633 | 3.6634 |
| (0.148, 0.338, −0.443) | 1.0601 | 1.0598 | 3.6763 | 3.6782 |
| (0.257, 0.482, −0.261) | 1.0387 | 1.0383 | 3.6659 | 3.6662 |
| (0.211, 0.487, −0.222) | 1.0445 | 1.0446 | 3.6666 | 3.6673 |
| (0.226, −0.452, −0.321) | 1.0446 | 1.0445 | 3.6658 | 3.6670 |
| (0.148, −0.412, −0.193) | 1.0549 | 1.0549 | 3.6669 | 3.6701 |

Over all the bands, weighted by how near each level is to its edge, the root mean square miss is 2.9 meV. The series doesn't overshoot the calculated edges.

### Valleys and band edges

A valley is a minimum of a band's distance from the gap. Minima with a barrier of under 15 meV between them count as one valley, which is placed at a point of symmetry if it holds one, and its depth is that of its lowest point. These lie within 0.3 eV of their edge. Copies are those that symmetry makes, less any that are joined in that way, and more copies or bands hold more carriers at the same energy.

| Carriers | k | Depth (eV) | Copies | Bands |
| --- | --- | --- | --- | --- |
| holes | (0, 0, 0) | 0.000 | 1 | 1 |
| holes | (0, 0, 0) | 0.031 | 1 | 1 |
| holes | (0, 0, 0) | 0.073 | 1 | 1 |
| holes | (0, 0, 0) | 0.138 | 1 | 1 |
| holes | (0, 0, 0.5) | 0.211 | 1 | 2 |
| holes | (0, 0, 0) | 0.281 | 1 | 1 |
| electrons | (0, 0, 0) | 0.000 | 1 | 1 |
| electrons | (0.5, 0.5, 0.5) | 0.075 | 1 | 1 |
| electrons | (0, 0.5, 0) | 0.193 | 1 | 1 |

The highest valence band is 0.07 eV wide among the calculated points, and the lowest conduction band 0.11 eV.

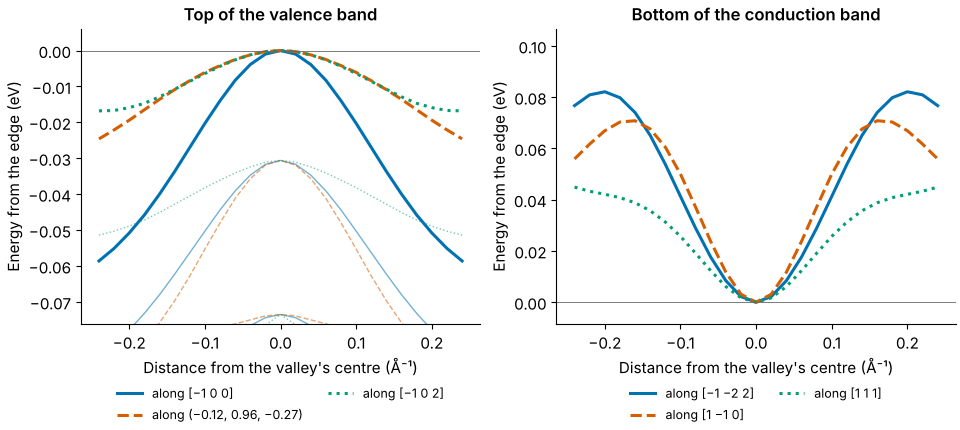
The interpolated bands of Ra2HoIn2I13 (S2) near each edge, in r²SCAN, along the three principal axes of that side's conductivity. Thick lines are the band at the edge, and thin ones any of the next three that come into view. The two panels have their own scales.

The band at the holes' edge, in eV from that edge, through k = (0, 0, 0):

| Distance (Å⁻¹) | Along [−1 0 0] | Along (−0.12, 0.96, −0.27) | Along [−1 0 2] |
| --- | --- | --- | --- |
| −0.24 | −0.0586 | −0.0246 | −0.0168 |
| −0.22 | −0.0551 | −0.0221 | −0.0167 |
| −0.20 | −0.0508 | −0.0194 | −0.0159 |
| −0.18 | −0.0458 | −0.0165 | −0.0147 |
| −0.16 | −0.0400 | −0.0136 | −0.0129 |
| −0.14 | −0.0337 | −0.0109 | −0.0108 |
| −0.12 | −0.0270 | −0.0084 | −0.0086 |
| −0.10 | −0.0203 | −0.0061 | −0.0064 |
| −0.08 | −0.0140 | −0.0042 | −0.0044 |
| −0.06 | −0.0083 | −0.0025 | −0.0026 |
| −0.04 | −0.0039 | −0.0012 | −0.0012 |
| −0.02 | −0.0010 | −0.0003 | −0.0003 |
| 0.00 | 0.0000 | 0.0000 | 0.0000 |
| 0.02 | −0.0010 | −0.0003 | −0.0003 |
| 0.04 | −0.0039 | −0.0012 | −0.0012 |
| 0.06 | −0.0083 | −0.0025 | −0.0026 |
| 0.08 | −0.0140 | −0.0042 | −0.0044 |
| 0.10 | −0.0203 | −0.0061 | −0.0064 |
| 0.12 | −0.0270 | −0.0084 | −0.0086 |
| 0.14 | −0.0337 | −0.0109 | −0.0108 |
| 0.16 | −0.0400 | −0.0136 | −0.0129 |
| 0.18 | −0.0458 | −0.0165 | −0.0147 |
| 0.20 | −0.0508 | −0.0194 | −0.0159 |
| 0.22 | −0.0551 | −0.0221 | −0.0167 |
| 0.24 | −0.0586 | −0.0246 | −0.0168 |

Its rise is its mean move away from the gap at ±0.04 Å⁻¹, and a parabola has m/mₑ = 3.81 eV Å² × k² over that rise. These masses are the fitted series' at this one point, and the next section's average over all the warm carriers. A rise that is smaller than the fit's miss of 2.9 meV gives only a rough one.

| Along | Rise (meV) | Mass (mₑ) |
| --- | --- | --- |
| [−1 0 0] | 3.90 | 1.6 |
| (−0.12, 0.96, −0.27) | 1.20 | 5.1 |
| [−1 0 2] | 1.20 | 5.1 |

The band at the electrons' edge, in eV from that edge, through k = (0, 0, 0):

| Distance (Å⁻¹) | Along [−1 −2 2] | Along [1 −1 0] | Along [1 1 1] |
| --- | --- | --- | --- |
| −0.24 | 0.0767 | 0.0559 | 0.0449 |
| −0.22 | 0.0809 | 0.0617 | 0.0433 |
| −0.20 | 0.0821 | 0.0669 | 0.0421 |
| −0.18 | 0.0798 | 0.0703 | 0.0408 |
| −0.16 | 0.0740 | 0.0708 | 0.0388 |
| −0.14 | 0.0651 | 0.0676 | 0.0357 |
| −0.12 | 0.0538 | 0.0605 | 0.0313 |
| −0.10 | 0.0413 | 0.0500 | 0.0257 |
| −0.08 | 0.0289 | 0.0371 | 0.0191 |
| −0.06 | 0.0176 | 0.0237 | 0.0123 |
| −0.04 | 0.0084 | 0.0117 | 0.0061 |
| −0.02 | 0.0022 | 0.0031 | 0.0017 |
| 0.00 | 0.0000 | 0.0000 | 0.0000 |
| 0.02 | 0.0022 | 0.0031 | 0.0017 |
| 0.04 | 0.0084 | 0.0117 | 0.0061 |
| 0.06 | 0.0176 | 0.0237 | 0.0123 |
| 0.08 | 0.0289 | 0.0371 | 0.0191 |
| 0.10 | 0.0413 | 0.0500 | 0.0257 |
| 0.12 | 0.0538 | 0.0605 | 0.0313 |
| 0.14 | 0.0651 | 0.0676 | 0.0357 |
| 0.16 | 0.0740 | 0.0708 | 0.0388 |
| 0.18 | 0.0798 | 0.0703 | 0.0408 |
| 0.20 | 0.0821 | 0.0669 | 0.0421 |
| 0.22 | 0.0809 | 0.0617 | 0.0433 |
| 0.24 | 0.0767 | 0.0559 | 0.0449 |

Its rises and masses are found in the same way.

| Along | Rise (meV) | Mass (mₑ) |
| --- | --- | --- |
| [−1 −2 2] | 8.40 | 0.73 |
| [1 −1 0] | 11.70 | 0.52 |
| [1 1 1] | 6.10 | 1.0 |

### Effective masses

The mass that counts for conduction averages over every valley and band that the carriers occupy. With one time τ between collisions, σ = ne²τ/m, so the calculated σ/τ and n give the tensor 1/m without any knowledge of τ.

For holes at 300 K, BoltzTraP2 returned these densities and conductivities, with σ/τ in 10¹⁶ S/(m s):

| Fermi level into the band (eV) | Holes per cm³ | xx | xy | xz | yy | yz | zz |
| --- | --- | --- | --- | --- | --- | --- | --- |
| −0.270 | 1.19×10¹⁶ | 0.0057 | 0.0005 | −0.0001 | 0.0016 | −0.0001 | 0.0013 |
| −0.250 | 2.58×10¹⁶ | 0.0123 | 0.0010 | −0.0002 | 0.0034 | −0.0002 | 0.0028 |
| −0.230 | 5.58×10¹⁶ | 0.0267 | 0.0022 | −0.0004 | 0.0075 | −0.0004 | 0.0060 |
| −0.210 | 1.21×10¹⁷ | 0.0578 | 0.0049 | −0.0008 | 0.0162 | −0.0008 | 0.0131 |
| −0.190 | 2.62×10¹⁷ | 0.1252 | 0.0106 | −0.0017 | 0.0351 | −0.0018 | 0.0284 |
| −0.170 | 5.68×10¹⁷ | 0.2714 | 0.0229 | −0.0037 | 0.0760 | −0.0040 | 0.0616 |
| −0.150 | 1.23×10¹⁸ | 0.5876 | 0.0496 | −0.0079 | 0.1646 | −0.0086 | 0.1334 |
| −0.130 | 2.67×10¹⁸ | 1.2707 | 0.1073 | −0.0170 | 0.3562 | −0.0184 | 0.2886 |
| −0.110 | 5.76×10¹⁸ | 2.7405 | 0.2317 | −0.0361 | 0.7700 | −0.0393 | 0.6236 |
| −0.090 | 1.24×10¹⁹ | 5.8764 | 0.4990 | −0.0749 | 1.6587 | −0.0819 | 1.3421 |
| −0.070 | 2.66×10¹⁹ | 12.4470 | 1.0660 | −0.1466 | 3.5482 | −0.1628 | 2.8655 |
| −0.050 | 5.63×10¹⁹ | 25.7052 | 2.2421 | −0.2504 | 7.4816 | −0.2898 | 6.0220 |

Between those rows, the 1.0×10¹⁷ holes per cm³ of a net doping of 10¹⁷ have this σ/τ, in the same unit:

```
    0.047764     0.004025    -0.000648
    0.004025     0.013367    -0.000701
   -0.000648    -0.000701     0.010835
```

Dividing by ne²/mₑ = 0.2818, also in that unit, gives 1/m in 1/mₑ:

```
    0.16950     0.01428    -0.00230
    0.01428     0.04744    -0.00249
   -0.00230    -0.00249     0.03845
```

Its principal masses are 5.8 along [1 0 0], 22 along (−0.12, 0.96, −0.27) and 26 along [−1 0 2]. The conductivity mass of grains side by side is their harmonic mean, 11.7 mₑ. The Fermi level lies 0.215 eV from the edge, inside the gap, where one parabolic band of free electrons would hold 6.15×10¹⁵ per cm³. The density-of-states mass is therefore (1.00×10¹⁷/6.15×10¹⁵)^(2/3) = 6.42 mₑ.

With four different tenths of the k-points left out of the fit, though never the two at the edges, the conductivity mass is 11.90, 11.83, 12.10 and 12.00. Its largest change, 0.35 mₑ, is taken as the error from the sampling.

For electrons at 300 K, BoltzTraP2 returned these densities and conductivities, with σ/τ in 10¹⁶ S/(m s):

| Fermi level into the band (eV) | Electrons per cm³ | xx | xy | xz | yy | yz | zz |
| --- | --- | --- | --- | --- | --- | --- | --- |
| −0.232 | 1.41×10¹⁶ | 0.0073 | −0.0014 | −0.0032 | 0.0087 | −0.0024 | 0.0084 |
| −0.212 | 3.05×10¹⁶ | 0.0157 | −0.0030 | −0.0069 | 0.0190 | −0.0052 | 0.0183 |
| −0.192 | 6.61×10¹⁶ | 0.0341 | −0.0064 | −0.0149 | 0.0411 | −0.0112 | 0.0396 |
| −0.172 | 1.43×10¹⁷ | 0.0739 | −0.0139 | −0.0324 | 0.0890 | −0.0242 | 0.0859 |
| −0.152 | 3.10×10¹⁷ | 0.1601 | −0.0301 | −0.0702 | 0.1929 | −0.0525 | 0.1861 |
| −0.132 | 6.72×10¹⁷ | 0.3466 | −0.0651 | −0.1520 | 0.4176 | −0.1137 | 0.4031 |
| −0.112 | 1.46×10¹⁸ | 0.7494 | −0.1406 | −0.3289 | 0.9026 | −0.2459 | 0.8718 |
| −0.092 | 3.15×10¹⁸ | 1.6151 | −0.3024 | −0.7102 | 1.9448 | −0.5309 | 1.8809 |
| −0.072 | 6.80×10¹⁸ | 3.4588 | −0.6444 | −1.5264 | 4.1620 | −1.1409 | 4.0361 |
| −0.052 | 1.46×10¹⁹ | 7.3090 | −1.3480 | −3.2497 | 8.7816 | −2.4281 | 8.5649 |
| −0.032 | 3.10×10¹⁹ | 15.0437 | −2.7161 | −6.7854 | 18.0184 | −5.0658 | 17.7738 |
| −0.012 | 6.46×10¹⁹ | 29.5139 | −5.1052 | −13.6448 | 35.1349 | −10.1727 | 35.3777 |

Between those rows, the 1.0×10¹⁷ electrons per cm³ of a net doping of 10¹⁷ have this σ/τ, in the same unit:

```
    0.051606    -0.009699    -0.022620
   -0.009699     0.062178    -0.016914
   -0.022620    -0.016914     0.059991
```

Dividing by ne²/mₑ = 0.2818, also in that unit, gives 1/m in 1/mₑ:

```
    0.18313    -0.03442    -0.08027
   -0.03442     0.22065    -0.06002
   -0.08027    -0.06002     0.21289
```

Its principal masses are 3.4 along [−1 −2 2], 4.2 along [−1 1 0] and 12 along [1 1 1]. The conductivity mass of grains side by side is their harmonic mean, 4.86 mₑ. The Fermi level lies 0.181 eV from the edge, inside the gap, where one parabolic band of free electrons would hold 2.24×10¹⁶ per cm³. The density-of-states mass is therefore (1.00×10¹⁷/2.24×10¹⁶)^(2/3) = 2.71 mₑ.

With four different tenths of the k-points left out of the fit, though never the two at the edges, the conductivity mass is 4.834, 4.844, 5.105 and 5.448. Its largest change, 0.58 mₑ, is taken as the error from the sampling. BoltzTraP2's four fits and sums, for both carriers, took 11 s on 4 CPUs (AMD EPYC).

Hotter carriers reach further from the edge, where a band is no longer a parabola and other valleys begin:

| Carriers | T (K) | Lightest | Middle | Heaviest | Conductivity mass | Density-of-states mass |
| --- | --- | --- | --- | --- | --- | --- |
| holes | 300 | 5.84 | 21.6 | 26.5 | 11.7 | 6.42 |
| holes | 600 | 13.0 | 21.7 | over 30 | 19.4 | 5.92 |
| holes | 900 | 19.0 | 27.9 | over 30 | 26.4 | 5.46 |
| electrons | 300 | 3.43 | 4.17 | 11.8 | 4.86 | 2.71 |
| electrons | 600 | 7.76 | 9.63 | 25.9 | 11.1 | 3.39 |
| electrons | 900 | 12.5 | 14.2 | over 30 | 16.9 | 3.36 |

### The undoped crystal

A band holds carriers as N = 2(m kT/2πħ²)^(3/2) levels at its edge would, with m the density-of-states mass above. Heat then excites nᵢ = √(N_c N_v) exp(−E_g/2kT) of each kind. The gap is 2.532 eV, as these bands have it, with no hybrid's correction, which may make nᵢ too high, and is kept at its value for atoms at rest.

| T (K) | N_c (per cm³) | N_v (per cm³) | E_g/2kT | nᵢ (per cm³) | Fermi level above the valence top (eV) |
| --- | --- | --- | --- | --- | --- |
| 300 | 1.12×10²⁰ | 4.08×10²⁰ | 48.97 | 0.115 | 1.283 |
| 600 | 4.43×10²⁰ | 1.02×10²¹ | 24.49 | 1.56×10¹⁰ | 1.288 |
| 900 | 8.01×10²⁰ | 1.66×10²¹ | 16.32 | 9.38×10¹³ | 1.294 |

### Limits

A mass's error bar is its largest change when a tenth of the k-points is left out of the fit. That covers the sampling alone, and not the functional or the model. Spin–orbit coupling is left out of S2, though heavy elements make up much of a band edge in the run that relaxed the cell, so that side's mass is uncertain. The 4f electrons are held in the core, so their levels and moments, which may trap or scatter carriers, are left out. No Boltzmann mobility is given for holes. The holes' conductivity mass is over 3 electron masses, so they would go only about an atomic spacing between collisions, and band transport doesn't describe them. No Boltzmann mobility is given for electrons. The electrons' conductivity mass is over 3 electron masses, so they would go only about an atomic spacing between collisions, and band transport doesn't describe them. Whether the crystal can be doped is a question for its defects.

## Thermoelectric transport in Ra2HoIn2I13 (S2)

The bands are VASP's, in r²SCAN, with a Hubbard U where the polymorph has one.

The values are those of state S2, which stands for the polymorph. The bands, and any rates of scattering, are those of the calculation of the carriers.

### From the bands alone

The Seebeck coefficient S is the mean entropy that a carrier takes with it, over its charge. It depends on how the time between collisions changes with energy, and not on its size, so with few carriers, all of one kind, the bands nearly settle it. Rigid bands are filled to each doping. Two simple models show how much it hangs on the scattering: one time for all carriers, and a rate in proportion to the density of states, as sound waves give. σ/τ is the conductivity for each second of that one time. A mean S is tr(σS)/tr σ, in which each direction counts by its conductivity, so off-diagonal terms can put it outside the three entries shown. The second model's rate can turn the sign of S, which is that model's doing and no prediction. Where heat excites about as many carriers as the doping gives, electrons and holes cancel in S, which then hangs on the gap and on the ratio of their times.

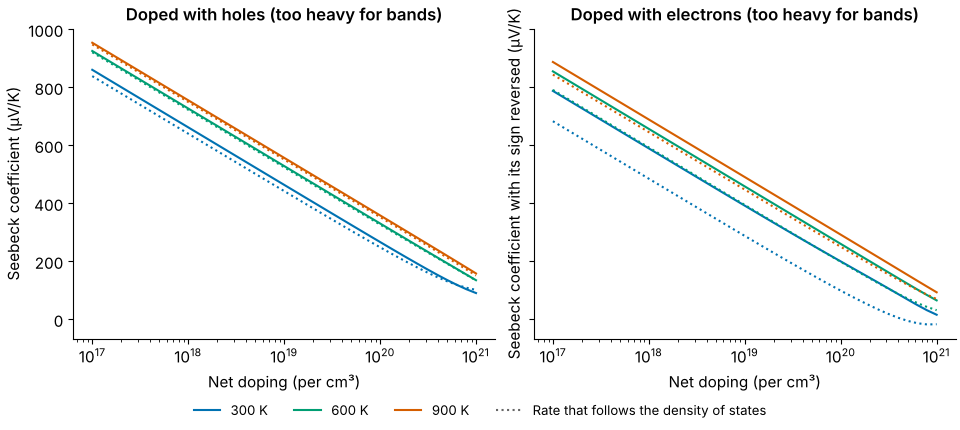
The Seebeck coefficient of Ra2HoIn2I13 (S2) from its bands alone, for grains side by side. Solid lines give every carrier the same time between collisions, and dotted ones a rate of scattering in proportion to the density of states. Where the carriers are too heavy for bands, the values are only formal.

With holes, which are too heavy for band transport, so that these are formal values, BoltzTraP2's sums give the following, with S in μV/K:

| T (K) | Net doping per cm³ | Fermi level into the band (eV) | S xx | S yy | S zz | Mean S | Mean S in the second model | σ/τ (S/(m s)) |
| --- | --- | --- | --- | --- | --- | --- | --- | --- |
| 300 | 10¹⁷ | −0.215 | +828 | +901 | +956 | +861 | +839 | 2.40×10¹⁴ |
| 300 | 3×10¹⁷ | −0.187 | +734 | +806 | +861 | +766 | +744 | 7.20×10¹⁴ |
| 300 | 10¹⁸ | −0.155 | +630 | +702 | +757 | +662 | +640 | 2.40×10¹⁵ |
| 300 | 3×10¹⁸ | −0.127 | +535 | +607 | +663 | +568 | +546 | 7.18×10¹⁵ |
| 300 | 10¹⁹ | −0.096 | +431 | +504 | +560 | +464 | +443 | 2.39×10¹⁶ |
| 300 | 3×10¹⁹ | −0.067 | +336 | +409 | +467 | +370 | +349 | 7.07×10¹⁶ |
| 300 | 10²⁰ | −0.034 | +231 | +304 | +369 | +267 | +249 | 2.26×10¹⁷ |
| 300 | 3×10²⁰ | −0.001 | +131 | +205 | +290 | +175 | +164 | 6.09×10¹⁷ |
| 300 | 10²¹ | +0.046 | +11 | +87 | +205 | +91 | +102 | 1.47×10¹⁸ |
| 600 | 10¹⁷ | −0.477 | +877 | +938 | +987 | +926 | +921 | 1.46×10¹⁴ |
| 600 | 3×10¹⁷ | −0.421 | +782 | +844 | +892 | +831 | +826 | 4.37×10¹⁴ |
| 600 | 10¹⁸ | −0.358 | +679 | +740 | +788 | +727 | +723 | 1.45×10¹⁵ |
| 600 | 3×10¹⁸ | −0.301 | +584 | +645 | +693 | +633 | +628 | 4.36×10¹⁵ |
| 600 | 10¹⁹ | −0.239 | +480 | +541 | +590 | +529 | +524 | 1.45×10¹⁶ |
| 600 | 3×10¹⁹ | −0.182 | +385 | +447 | +495 | +434 | +430 | 4.33×10¹⁶ |
| 600 | 10²⁰ | −0.118 | +281 | +342 | +390 | +331 | +327 | 1.42×10¹⁷ |
| 600 | 3×10²⁰ | −0.057 | +184 | +247 | +293 | +237 | +234 | 4.06×10¹⁷ |
| 600 | 10²¹ | +0.020 | +76 | +141 | +177 | +135 | +134 | 1.16×10¹⁸ |
| 900 | 10¹⁷ | −0.754 | +914 | +965 | +985 | +954 | +948 | 1.07×10¹⁴ |
| 900 | 3×10¹⁷ | −0.669 | +819 | +871 | +890 | +859 | +854 | 3.20×10¹⁴ |
| 900 | 10¹⁸ | −0.575 | +716 | +767 | +787 | +756 | +750 | 1.07×10¹⁵ |
| 900 | 3×10¹⁸ | −0.490 | +621 | +672 | +692 | +661 | +655 | 3.20×10¹⁵ |
| 900 | 10¹⁹ | −0.396 | +517 | +568 | +588 | +557 | +551 | 1.06×10¹⁶ |
| 900 | 3×10¹⁹ | −0.311 | +423 | +474 | +493 | +463 | +457 | 3.18×10¹⁶ |
| 900 | 10²⁰ | −0.216 | +319 | +370 | +389 | +359 | +353 | 1.05×10¹⁷ |
| 900 | 3×10²⁰ | −0.127 | +224 | +275 | +291 | +264 | +258 | 3.04×10¹⁷ |
| 900 | 10²¹ | −0.019 | +120 | +169 | +179 | +158 | +151 | 9.01×10¹⁷ |

With four different tenths of the k-points left out of the fit, the mean S at 300 K and 10¹⁹ holes per cm³ is +465.8, +464.1, +462.1 and +463.2.

With electrons, which are too heavy for band transport, so that these are formal values, BoltzTraP2's sums give the following, with S in μV/K:

| T (K) | Net doping per cm³ | Fermi level into the band (eV) | S xx | S yy | S zz | Mean S | Mean S in the second model | σ/τ (S/(m s)) |
| --- | --- | --- | --- | --- | --- | --- | --- | --- |
| 300 | 10¹⁷ | −0.181 | −783 | −779 | −796 | −788 | −683 | 5.79×10¹⁴ |
| 300 | 3×10¹⁷ | −0.153 | −688 | −684 | −702 | −693 | −589 | 1.74×10¹⁵ |
| 300 | 10¹⁸ | −0.122 | −584 | −580 | −598 | −590 | −485 | 5.78×10¹⁵ |
| 300 | 3×10¹⁸ | −0.093 | −490 | −486 | −504 | −495 | −391 | 1.73×10¹⁶ |
| 300 | 10¹⁹ | −0.062 | −387 | −383 | −401 | −392 | −288 | 5.68×10¹⁶ |
| 300 | 3×10¹⁹ | −0.033 | −295 | −291 | −307 | −299 | −196 | 1.64×10¹⁷ |
| 300 | 10²⁰ | 0.000 | −197 | −193 | −208 | −200 | −99 | 4.88×10¹⁷ |
| 300 | 3×10²⁰ | +0.034 | −111 | −108 | −117 | −110 | −22 | 1.13×10¹⁸ |
| 300 | 10²¹ | +0.089 | −18 | −31 | −14 | −16 | +17 | 1.81×10¹⁸ |
| 600 | 10¹⁷ | −0.434 | −860 | −860 | −857 | −855 | −791 | 2.55×10¹⁴ |
| 600 | 3×10¹⁷ | −0.377 | −765 | −765 | −763 | −761 | −697 | 7.64×10¹⁴ |
| 600 | 10¹⁸ | −0.315 | −661 | −661 | −659 | −657 | −593 | 2.55×10¹⁵ |
| 600 | 3×10¹⁸ | −0.258 | −567 | −567 | −564 | −562 | −498 | 7.63×10¹⁵ |
| 600 | 10¹⁹ | −0.196 | −463 | −463 | −461 | −459 | −395 | 2.53×10¹⁶ |
| 600 | 3×10¹⁹ | −0.138 | −369 | −369 | −366 | −364 | −301 | 7.48×10¹⁶ |
| 600 | 10²⁰ | −0.074 | −266 | −266 | −262 | −260 | −199 | 2.37×10¹⁷ |
| 600 | 3×10²⁰ | −0.011 | −173 | −174 | −166 | −166 | −109 | 6.23×10¹⁷ |
| 600 | 10²¹ | +0.076 | −78 | −80 | −60 | −65 | −32 | 1.36×10¹⁸ |
| 900 | 10¹⁷ | −0.697 | −897 | −896 | −886 | −888 | −844 | 1.67×10¹⁴ |
| 900 | 3×10¹⁷ | −0.612 | −802 | −802 | −791 | −793 | −750 | 5.00×10¹⁴ |
| 900 | 10¹⁸ | −0.519 | −698 | −698 | −687 | −689 | −646 | 1.67×10¹⁵ |
| 900 | 3×10¹⁸ | −0.433 | −604 | −603 | −593 | −595 | −551 | 5.00×10¹⁵ |
| 900 | 10¹⁹ | −0.340 | −500 | −500 | −489 | −491 | −447 | 1.66×10¹⁶ |
| 900 | 3×10¹⁹ | −0.254 | −405 | −405 | −394 | −396 | −353 | 4.94×10¹⁶ |
| 900 | 10²⁰ | −0.158 | −302 | −302 | −290 | −292 | −250 | 1.59×10¹⁷ |
| 900 | 3×10²⁰ | −0.066 | −208 | −208 | −194 | −197 | −159 | 4.37×10¹⁷ |
| 900 | 10²¹ | +0.053 | −107 | −106 | −85 | −93 | −70 | 1.09×10¹⁸ |

With four different tenths of the k-points left out of the fit, the mean S at 300 K and 10¹⁹ electrons per cm³ is −391.6, −391.1, −390.6 and −394.3.

### Limits

The error bar on a Seebeck coefficient from the bands alone is its largest change when a tenth of the k-points is left out of the fit. That covers the sampling alone, and not the functional or the model. Spin–orbit coupling is left out of S2, though heavy elements make up much of a band edge in the run that relaxed the cell, so that side's mass is uncertain. The 4f electrons are held in the core, so their levels and moments, which may trap or scatter carriers, are left out. No power factor is given for holes. The holes' conductivity mass is over 3 electron masses, so they would go only about an atomic spacing between collisions, and band transport doesn't describe them. No power factor is given for electrons. The electrons' conductivity mass is over 3 electron masses, so they would go only about an atomic spacing between collisions, and band transport doesn't describe them. The holes are so heavy that they may hop, and the Seebeck coefficient of a band then doesn't apply. The electrons are so heavy that they may hop, and the Seebeck coefficient of a band then doesn't apply. The bands are taken as rigid, and as they are at 0 K. Whether the crystal can be doped so far, or survives these temperatures, isn't decided here.
